# Simulated properties of Na8Li7Ga7Cu8Br30, polymorph F1-3

The nominal charges in Na8Li7Ga7Cu8Br30 are Na +1, Li +1, Ga +1, Cu +1 and Br -1. A structure search gave the polymorphs and their orderings their names. “The learned potential” is the interatomic potential of that search. Our DFT code, like VASP, is a plane-wave DFT code. These logs supplement a report on the compound, whose other calculations supply the inputs that aren't derived here.

F1-3, an ordered state, as relaxed in r²SCAN+rVV10 with no U, in fractional coordinates:
P1; a 10.749, b 12.558, c 13.432, α 112.6, β 96.8, γ 112.4
Na 0.451 0.455 0.974
Na 0.354 0.415 0.251
Na 0.783 0.373 0.906
Na 0.544 0.009 0.850
Na 0.107 0.040 0.195
Na 0.761 0.630 0.432
Na 0.250 0.400 0.532
Na 0.430 0.947 0.123
Li 0.820 0.166 0.301
Li 0.646 0.758 0.243
Li 0.627 0.314 0.146
Li 0.168 0.539 0.072
Li 0.960 0.228 0.066
Li 0.502 0.247 0.386
Li 0.058 0.505 0.340
Ga 0.708 0.866 0.001
Ga 0.211 0.084 0.888
Ga 0.913 0.484 0.600
Ga 0.646 0.050 0.571
Ga 0.052 0.697 0.894
Ga 0.306 0.901 0.385
Ga 0.657 0.545 0.774
Cu 0.541 0.804 0.511
Cu 0.039 0.946 0.539
Cu 0.669 0.659 0.669
Cu 0.469 0.721 0.919
Cu 0.917 0.218 0.693
Cu 0.876 0.648 0.740
Cu 0.313 0.109 0.590
Cu 0.113 0.784 0.572
Br 0.083 0.291 0.288
Br 0.827 0.936 0.214
Br 0.611 0.533 0.207
Br 0.153 0.602 0.564
Br 0.955 0.270 0.547
Br 0.759 0.877 0.460
Br 0.315 0.812 0.881
Br 0.058 0.481 0.865
Br 0.822 0.144 0.815
Br 0.384 0.176 0.175
Br 0.137 0.801 0.112
Br 0.948 0.450 0.132
Br 0.515 0.477 0.474
Br 0.259 0.147 0.434
Br 0.016 0.762 0.380
Br 0.559 0.793 0.684
Br 0.398 0.500 0.773
Br 0.138 0.150 0.699
Br 0.698 0.112 0.087
Br 0.426 0.695 0.093
Br 0.200 0.323 0.021
Br 0.796 0.397 0.369
Br 0.588 0.075 0.356
Br 0.333 0.660 0.349
Br 0.934 0.804 0.667
Br 0.588 0.303 0.681
Br 0.352 0.962 0.644
Br 0.943 0.981 0.976
Br 0.737 0.598 0.976
Br 0.513 0.240 0.935
Na has 6 Br at 2.78–3.06 Å; Li has 4 to 6 Br at 2.54–3.09 Å; Ga has 3 to 6 Br at 2.48–3.45 Å (uncounted ones from 3.39); Cu has 1 to 4 Br at 2.33–2.74 Å (uncounted ones from 2.82); Cu–Cu contacts of 2.39 Å; Ga–Cu contacts of 2.32–2.41 Å.
By those neighbours, the Na polyhedra share corners and edges with one another and form sheets; the Li polyhedra share corners and edges with one another and form sheets; the Ga polyhedra share corners and edges with one another and form isolated groups; the Cu polyhedra share corners with one another and form isolated groups. All the bonds between cations and anions together form a three-dimensional network.

A calculation below may use another cell or other axes, or relax the structure again.

## Charges and bonding of Na8Li7Ga7Cu8Br30 in polymorph F1-3

It is one ordered structure, in space group P1.

Bader's analysis divides space at the surfaces across which the electron density has no gradient, so that each nucleus has a basin. The basins were found in the density of all electrons, rebuilt from the projector-augmented waves, with the weights of Yu and Trinkle in critic2. The smooth valence density was then added up in them, since a grid can't resolve the cusps at the nuclei.

The cell has 60 atoms, and these vectors in Å, which fix the axes x, y and z and all fractional coordinates: a₁ = (10.7490, 0.0372, -0.0542); a₂ = (-4.8253, 11.5943, -0.0172); a₃ = (-1.5190, -6.2049, 11.8157). The density is that of r²SCAN+rVV10 in VASP at 600 eV, on a 2×2×2 mesh of k-points, and is tabulated on a grid of 180×216×240 points.

```
       N       E                     dE             d eps       ncg     rms          rms(c)
DAV:   1    -0.672405598580E+03   -0.67241E+03   -0.36386E-03  7112   0.103E-01    0.802E-01
DAV:   2    -0.672405583459E+03    0.15121E-04   -0.24568E-04  5264   0.316E-02    0.795E-01
DAV:   3    -0.672405154463E+03    0.42900E-03   -0.58698E-05  4584   0.434E-02    0.259E-01
DAV:   4    -0.672404975208E+03    0.17925E-03   -0.71501E-05  4824   0.195E-02    0.774E-02
DAV:   5    -0.672404985827E+03   -0.10619E-04   -0.97301E-06  3648   0.147E-02
   1 F= -.67240499E+03 E0= -.67240499E+03  d E =-.283604E-18
```

This is critic2's table, with the atoms in order of atomic number. Volumes are in bohr³, each of 0.14818 Å³. The last column has the valence electrons in each basin, and the columns cp, ncp and mult, which label the sites, aren't used. Nor are Pop and Lap, the sums of the whole density and its Laplacian, which the cusps spoil.

```
* Integrated atomic properties
# Integrable properties 1 to 4
# Id   cp   ncp   Name  Z   mult     Volume            Pop             Lap          electrons
  1    1    1      Li   3   --   2.71420558E+01  2.08803277E+00 -8.87210488E-02  2.08804899E+00
  2    2    2      Li   3   --   2.75085617E+01  2.09741143E+00 -1.31020947E-01  2.09767581E+00
  3    3    3      Li   3   --   2.77185431E+01  2.08887930E+00  1.46118315E-01  2.08824140E+00
  4    4    4      Li   3   --   2.79849099E+01  2.09192080E+00 -2.42432196E+00  2.09175073E+00
  5    5    5      Li   3   --   2.72620671E+01  2.08833104E+00  3.45694562E-02  2.08846168E+00
  6    6    6      Li   3   --   2.80583388E+01  2.09256902E+00 -6.22619223E-03  2.09282837E+00
  7    7    7      Li   3   --   2.71443423E+01  2.08995049E+00 -3.68486877E-01  2.09020013E+00
  8    8    8      Na   11  --   6.46414238E+01  1.01082681E+01 -1.57416754E+00  6.12986615E+00
  9    9    9      Na   11  --   6.24240089E+01  1.00932427E+01  1.58597425E+00  6.13795873E+00
  10   10   10     Na   11  --   6.32780538E+01  1.01118759E+01 -4.77782930E-01  6.13576983E+00
  11   11   11     Na   11  --   6.41632940E+01  1.04358481E+01 -2.71042150E-01  6.13194479E+00
  12   12   12     Na   11  --   6.43433643E+01  1.00859605E+01 -2.94463324E-01  6.13111613E+00
  13   13   13     Na   11  --   6.09080394E+01  1.01151543E+01 -1.91689540E+00  6.13953376E+00
  14   14   14     Na   11  --   6.82076412E+01  1.00884248E+01  4.55878090E-01  6.12180435E+00
  15   15   15     Na   11  --   6.32251152E+01  1.00800535E+01 -1.26145235E+00  6.13396111E+00
  16   16   16     Cu   29  --   1.06672623E+02  2.75571202E+01  2.18085543E+00  1.05266603E+01
  17   17   17     Cu   29  --   1.01339157E+02  2.82380119E+01  2.68965347E+00  1.05064585E+01
  18   18   18     Cu   29  --   1.05506280E+02  2.77997059E+01 -1.84078448E-01  1.06729910E+01
  19   19   19     Cu   29  --   1.06817544E+02  2.77336644E+01 -1.59632076E+00  1.06277277E+01
  20   20   20     Cu   29  --   1.04834410E+02  2.85057152E+01  8.18961515E-01  1.04847219E+01
  21   21   21     Cu   29  --   1.12919924E+02  2.84789540E+01  9.30874049E-01  1.09416350E+01
  22   22   22     Cu   29  --   9.74539116E+01  2.76456894E+01  3.10585490E+00  1.04928248E+01
  23   23   23     Cu   29  --   9.82065136E+01  2.83061330E+01  4.76442187E+00  1.05005868E+01
  24   24   24     Ga   31  --   1.30729583E+02  2.95696790E+01  3.11592713E-01  1.22967176E+01
  25   25   25     Ga   31  --   1.71772302E+02  3.41469167E+01  3.83749272E-01  1.23219881E+01
  26   26   26     Ga   31  --   1.42877770E+02  2.94062343E+01 -1.87661025E-02  1.23137505E+01
  27   27   27     Ga   31  --   1.42367635E+02  2.98716989E+01 -4.82888157E-02  1.24217570E+01
  28   28   28     Ga   31  --   1.31353551E+02  2.92971675E+01 -1.13165901E+00  1.22524580E+01
  29   29   29     Ga   31  --   1.54331335E+02  2.97463089E+01 -3.19319477E-01  1.23686715E+01
  30   30   30     Ga   31  --   1.05838499E+02  2.92083932E+01  1.04590135E+00  1.21742391E+01
  31   31   31     Br   35  --   2.65866551E+02  4.10421410E+01  5.58332922E+00  7.88958316E+00
  32   32   32     Br   35  --   2.67080471E+02  3.50012363E+01  3.44783787E+00  7.75016949E+00
  33   33   33     Br   35  --   2.67562029E+02  3.50455384E+01 -5.94412556E-01  7.87217713E+00
  34   34   34     Br   35  --   2.34604551E+02  3.45486525E+01 -7.40886211E+00  7.66109655E+00
  35   35   35     Br   35  --   2.39536910E+02  3.47585808E+01  5.47721443E-01  7.58972342E+00
  36   36   36     Br   35  --   2.29809265E+02  3.44206318E+01  6.10693421E-01  7.66084223E+00
  37   37   37     Br   35  --   2.43096899E+02  3.44672797E+01  1.28729291E-01  7.65733605E+00
  38   38   38     Br   35  --   2.43827600E+02  3.43251408E+01  1.95781880E+00  7.70267999E+00
  39   39   39     Br   35  --   2.46799809E+02  3.50141455E+01 -7.93559158E-01  7.64139617E+00
  40   40   40     Br   35  --   2.70711490E+02  4.01101058E+01 -1.88836134E+00  7.87219683E+00
  41   41   41     Br   35  --   2.67464707E+02  3.79022736E+01  6.25705955E+00  7.69091222E+00
  42   42   42     Br   35  --   2.78962544E+02  3.46763379E+01 -9.49529211E-01  7.88834585E+00
  43   43   43     Br   35  --   2.51744594E+02  3.55708951E+01  6.58393394E-01  7.78137294E+00
  44   44   44     Br   35  --   2.52699466E+02  3.47469664E+01 -7.82233789E-01  7.70652833E+00
  45   45   45     Br   35  --   2.31560191E+02  3.44141573E+01 -9.14364334E-01  7.57564560E+00
  46   46   46     Br   35  --   2.26495257E+02  3.44141819E+01 -2.10073367E+00  7.57807399E+00
  47   47   47     Br   35  --   2.44357736E+02  3.44361515E+01  2.26545608E-01  7.62104355E+00
  48   48   48     Br   35  --   2.22139472E+02  3.48500078E+01  2.02275070E+00  7.54496617E+00
  49   49   49     Br   35  --   2.49522269E+02  3.47487227E+01 -3.64643712E+00  7.83878988E+00
  50   50   50     Br   35  --   2.50193557E+02  3.46378108E+01 -2.34622750E+00  7.79528167E+00
  51   51   51     Br   35  --   2.56334055E+02  3.93109147E+01 -1.07722790E+01  7.81436553E+00
  52   52   52     Br   35  --   2.48328351E+02  3.45372385E+01  8.15161873E-01  7.80819855E+00
  53   53   53     Br   35  --   2.58308363E+02  3.47704089E+01 -1.09439310E+00  7.81339062E+00
  54   54   54     Br   35  --   2.52307944E+02  3.47573554E+01  3.83610092E-01  7.70212071E+00
  55   55   55     Br   35  --   2.09092245E+02  3.45958860E+01 -1.61111569E+00  7.56809939E+00
  56   56   56     Br   35  --   2.43746300E+02  3.45966421E+01 -8.98294329E-01  7.64496948E+00
  57   57   57     Br   35  --   2.06202704E+02  3.43114527E+01 -3.52429654E+00  7.57969779E+00
  58   58   58     Br   35  --   2.51636233E+02  3.51780262E+01  3.15183282E-01  7.68503305E+00
  59   59   59     Br   35  --   2.44478171E+02  3.50616277E+01 -9.35093177E-01  7.65330494E+00
  60   60   60     Br   35  --   2.54937002E+02  3.45220174E+01  1.09639667E+01  7.81030710E+00
------------------------------------------------------------------------------------------------
  Sum                            9.92643753E+03  1.59203984E+03 -2.75797163E-11  4.65999998E+02
```

critic2 took 38.2 s, reading the grids included, with 16 threads (AMD EPYC).

The basins hold 466.000 of the cell's 466 valence electrons, and fill 1470.95 of its 1470.95 Å³. An atom's charge is the valence count that the calculation gives it, less the electrons N in its basin. Its radius is that of a sphere of the basin's volume.

| Site | Atoms | Fractional position | Valence | N | Charge (e) | Volume (Å³) | Radius (Å) |
| --- | --- | --- | --- | --- | --- | --- | --- |
| Na1 | 1 | 0.451 0.455 0.974 | 7 | 6.130 | +0.870 | 9.58 | 1.32 |
| Na2 | 1 | 0.354 0.415 0.251 | 7 | 6.138 | +0.862 | 9.25 | 1.30 |
| Na3 | 1 | 0.783 0.373 0.906 | 7 | 6.136 | +0.864 | 9.38 | 1.31 |
| Na4 | 1 | 0.544 0.009 0.850 | 7 | 6.132 | +0.868 | 9.51 | 1.31 |
| Na5 | 1 | 0.107 0.040 0.195 | 7 | 6.131 | +0.869 | 9.53 | 1.32 |
| Na6 | 1 | 0.761 0.630 0.432 | 7 | 6.139 | +0.861 | 9.03 | 1.29 |
| Na7 | 1 | 0.250 0.400 0.532 | 7 | 6.122 | +0.878 | 10.11 | 1.34 |
| Na8 | 1 | 0.430 0.947 0.123 | 7 | 6.134 | +0.866 | 9.37 | 1.31 |
| Li1 | 1 | 0.820 0.166 0.301 | 3 | 2.088 | +0.912 | 4.02 | 0.99 |
| Li2 | 1 | 0.646 0.758 0.243 | 3 | 2.098 | +0.902 | 4.08 | 0.99 |
| Li3 | 1 | 0.627 0.314 0.146 | 3 | 2.088 | +0.912 | 4.11 | 0.99 |
| Li4 | 1 | 0.168 0.539 0.072 | 3 | 2.092 | +0.908 | 4.15 | 1.00 |
| Li5 | 1 | 0.960 0.228 0.066 | 3 | 2.088 | +0.912 | 4.04 | 0.99 |
| Li6 | 1 | 0.502 0.247 0.386 | 3 | 2.093 | +0.907 | 4.16 | 1.00 |
| Li7 | 1 | 0.058 0.505 0.340 | 3 | 2.090 | +0.910 | 4.02 | 0.99 |
| Ga1 | 1 | 0.708 0.866 0.001 | 13 | 12.297 | +0.703 | 19.37 | 1.67 |
| Ga2 | 1 | 0.211 0.084 0.888 | 13 | 12.322 | +0.678 | 25.45 | 1.82 |
| Ga3 | 1 | 0.913 0.484 0.600 | 13 | 12.314 | +0.686 | 21.17 | 1.72 |
| Ga4 | 1 | 0.646 0.050 0.571 | 13 | 12.422 | +0.578 | 21.10 | 1.71 |
| Ga5 | 1 | 0.052 0.697 0.894 | 13 | 12.252 | +0.748 | 19.46 | 1.67 |
| Ga6 | 1 | 0.306 0.901 0.385 | 13 | 12.369 | +0.631 | 22.87 | 1.76 |
| Ga7 | 1 | 0.657 0.545 0.774 | 13 | 12.174 | +0.826 | 15.68 | 1.55 |
| Cu1 | 1 | 0.541 0.804 0.511 | 11 | 10.527 | +0.473 | 15.81 | 1.56 |
| Cu2 | 1 | 0.039 0.946 0.539 | 11 | 10.507 | +0.493 | 15.02 | 1.53 |
| Cu3 | 1 | 0.669 0.659 0.669 | 11 | 10.673 | +0.327 | 15.63 | 1.55 |
| Cu4 | 1 | 0.469 0.721 0.919 | 11 | 10.628 | +0.372 | 15.83 | 1.56 |
| Cu5 | 1 | 0.917 0.218 0.693 | 11 | 10.485 | +0.515 | 15.53 | 1.55 |
| Cu6 | 1 | 0.876 0.648 0.740 | 11 | 10.942 | +0.058 | 16.73 | 1.59 |
| Cu7 | 1 | 0.313 0.109 0.590 | 11 | 10.493 | +0.507 | 14.44 | 1.51 |
| Cu8 | 1 | 0.113 0.784 0.572 | 11 | 10.501 | +0.499 | 14.55 | 1.51 |
| Br1 | 1 | 0.083 0.291 0.288 | 7 | 7.890 | -0.890 | 39.40 | 2.11 |
| Br2 | 1 | 0.827 0.936 0.214 | 7 | 7.750 | -0.750 | 39.58 | 2.11 |
| Br3 | 1 | 0.611 0.533 0.207 | 7 | 7.872 | -0.872 | 39.65 | 2.12 |
| Br4 | 1 | 0.153 0.602 0.564 | 7 | 7.661 | -0.661 | 34.76 | 2.02 |
| Br5 | 1 | 0.955 0.270 0.547 | 7 | 7.590 | -0.590 | 35.50 | 2.04 |
| Br6 | 1 | 0.759 0.877 0.460 | 7 | 7.661 | -0.661 | 34.05 | 2.01 |
| Br7 | 1 | 0.315 0.812 0.881 | 7 | 7.657 | -0.657 | 36.02 | 2.05 |
| Br8 | 1 | 0.058 0.481 0.865 | 7 | 7.703 | -0.703 | 36.13 | 2.05 |
| Br9 | 1 | 0.822 0.144 0.815 | 7 | 7.641 | -0.641 | 36.57 | 2.06 |
| Br10 | 1 | 0.384 0.176 0.175 | 7 | 7.872 | -0.872 | 40.12 | 2.12 |
| Br11 | 1 | 0.137 0.801 0.112 | 7 | 7.691 | -0.691 | 39.63 | 2.12 |
| Br12 | 1 | 0.948 0.450 0.132 | 7 | 7.888 | -0.888 | 41.34 | 2.14 |
| Br13 | 1 | 0.515 0.477 0.474 | 7 | 7.781 | -0.781 | 37.30 | 2.07 |
| Br14 | 1 | 0.259 0.147 0.434 | 7 | 7.707 | -0.707 | 37.45 | 2.08 |
| Br15 | 1 | 0.016 0.762 0.380 | 7 | 7.576 | -0.576 | 34.31 | 2.02 |
| Br16 | 1 | 0.559 0.793 0.684 | 7 | 7.578 | -0.578 | 33.56 | 2.00 |
| Br17 | 1 | 0.398 0.500 0.773 | 7 | 7.621 | -0.621 | 36.21 | 2.05 |
| Br18 | 1 | 0.138 0.150 0.699 | 7 | 7.545 | -0.545 | 32.92 | 1.99 |
| Br19 | 1 | 0.698 0.112 0.087 | 7 | 7.839 | -0.839 | 36.98 | 2.07 |
| Br20 | 1 | 0.426 0.695 0.093 | 7 | 7.795 | -0.795 | 37.07 | 2.07 |
| Br21 | 1 | 0.200 0.323 0.021 | 7 | 7.814 | -0.814 | 37.98 | 2.09 |
| Br22 | 1 | 0.796 0.397 0.369 | 7 | 7.808 | -0.808 | 36.80 | 2.06 |
| Br23 | 1 | 0.588 0.075 0.356 | 7 | 7.813 | -0.813 | 38.28 | 2.09 |
| Br24 | 1 | 0.333 0.660 0.349 | 7 | 7.702 | -0.702 | 37.39 | 2.07 |
| Br25 | 1 | 0.934 0.804 0.667 | 7 | 7.568 | -0.568 | 30.98 | 1.95 |
| Br26 | 1 | 0.588 0.303 0.681 | 7 | 7.645 | -0.645 | 36.12 | 2.05 |
| Br27 | 1 | 0.352 0.962 0.644 | 7 | 7.580 | -0.580 | 30.56 | 1.94 |
| Br28 | 1 | 0.943 0.981 0.976 | 7 | 7.685 | -0.685 | 37.29 | 2.07 |
| Br29 | 1 | 0.737 0.598 0.976 | 7 | 7.653 | -0.653 | 36.23 | 2.05 |
| Br30 | 1 | 0.513 0.240 0.935 | 7 | 7.810 | -0.810 | 37.78 | 2.08 |

For an error bar the charges were found again in r²SCAN with lighter settings: 500 eV, a 1×1×1 mesh, a grid of 150×180×192 points and no rVV10.

```
* Integrated atomic properties
# Integrable properties 1 to 4
# Id   cp   ncp   Name  Z   mult     Volume            Pop             Lap          electrons
  1    1    1      Li   3   --   2.73798723E+01  2.08942299E+00  1.21229537E-01  2.08857824E+00
  2    2    2      Li   3   --   2.77026412E+01  2.09767497E+00 -1.10610023E-01  2.09803871E+00
  3    3    3      Li   3   --   2.79437972E+01  2.08859038E+00  1.61531280E-01  2.08857920E+00
  4    4    4      Li   3   --   2.82397206E+01  2.09333330E+00 -4.39345281E+00  2.09256091E+00
  5    5    5      Li   3   --   2.74966634E+01  2.08938912E+00 -4.98265723E-01  2.08918697E+00
  6    6    6      Li   3   --   2.83329566E+01  2.09299759E+00 -3.58645666E-01  2.09339034E+00
  7    7    7      Li   3   --   2.73131913E+01  2.08999772E+00 -2.93212362E-01  2.09026096E+00
  8    8    8      Na   11  --   6.48174655E+01  1.01746266E+01  1.90312921E+00  6.12922564E+00
  9    9    9      Na   11  --   6.25630346E+01  1.00975524E+01 -6.12116203E-01  6.13766389E+00
  10   10   10     Na   11  --   6.34436179E+01  1.00878430E+01  1.28362025E+00  6.13499601E+00
  11   11   11     Na   11  --   6.42436093E+01  1.00477802E+01  4.67697382E-01  6.13069843E+00
  12   12   12     Na   11  --   6.44913007E+01  1.02047261E+01 -2.00701513E-01  6.13035167E+00
  13   13   13     Na   11  --   6.10285198E+01  1.00954746E+01  3.31563093E+00  6.13905028E+00
  14   14   14     Na   11  --   6.83584194E+01  1.00796578E+01 -7.42418241E-01  6.12092155E+00
  15   15   15     Na   11  --   6.33448756E+01  1.00542385E+01 -2.42628972E+00  6.13347219E+00
  16   16   16     Cu   29  --   1.06496063E+02  2.98327881E+01 -8.75138391E-01  1.05230979E+01
  17   17   17     Cu   29  --   1.01387605E+02  2.74421572E+01  4.19879635E+00  1.05046672E+01
  18   18   18     Cu   29  --   1.05526806E+02  2.74774101E+01  2.35037385E+00  1.06715380E+01
  19   19   19     Cu   29  --   1.06763454E+02  2.73563221E+01 -5.72918969E+00  1.06254979E+01
  20   20   20     Cu   29  --   1.04840648E+02  2.78541713E+01 -2.01652975E+00  1.04852857E+01
  21   21   21     Cu   29  --   1.12804337E+02  2.77742278E+01 -2.91216340E+00  1.09378555E+01
  22   22   22     Cu   29  --   9.75284689E+01  2.74807846E+01 -1.22264087E+00  1.04917207E+01
  23   23   23     Cu   29  --   9.82747629E+01  2.90715505E+01  2.97557921E+00  1.04984443E+01
  24   24   24     Ga   31  --   1.30789913E+02  3.02080261E+01  3.71194191E+00  1.22946498E+01
  25   25   25     Ga   31  --   1.71770729E+02  2.88968120E+01  3.44439945E+00  1.23213665E+01
  26   26   26     Ga   31  --   1.42789184E+02  3.94121284E+01 -8.71876723E+00  1.23126821E+01
  27   27   27     Ga   31  --   1.42527613E+02  2.99424044E+01  7.62450933E-01  1.24249505E+01
  28   28   28     Ga   31  --   1.31364901E+02  2.94203512E+01 -2.90366616E+00  1.22532725E+01
  29   29   29     Ga   31  --   1.54316010E+02  3.36485012E+01 -1.38168095E+01  1.23666178E+01
  30   30   30     Ga   31  --   1.05770199E+02  2.87438794E+01 -1.79909546E+00  1.21734174E+01
  31   31   31     Br   35  --   2.65695003E+02  3.46840530E+01  1.26115362E+01  7.88959913E+00
  32   32   32     Br   35  --   2.66925214E+02  3.46424815E+01 -1.09522641E+00  7.75003834E+00
  33   33   33     Br   35  --   2.67342655E+02  3.49993404E+01  1.37392394E+00  7.87285139E+00
  34   34   34     Br   35  --   2.34652780E+02  3.65040346E+01 -5.87012633E+00  7.66311731E+00
  35   35   35     Br   35  --   2.39521350E+02  3.45240734E+01  7.76611862E+00  7.59203129E+00
  36   36   36     Br   35  --   2.29859142E+02  3.45916700E+01 -2.59317170E+00  7.66333187E+00
  37   37   37     Br   35  --   2.43151395E+02  3.76965835E+01  8.49166103E-01  7.66091553E+00
  38   38   38     Br   35  --   2.43838465E+02  3.55791342E+01  4.21825246E+00  7.70488153E+00
  39   39   39     Br   35  --   2.46714355E+02  3.42699992E+01 -4.80893944E-01  7.64200577E+00
  40   40   40     Br   35  --   2.70592040E+02  3.47638889E+01 -1.37708620E+00  7.87252117E+00
  41   41   41     Br   35  --   2.67353753E+02  3.41317361E+01  1.86879381E+00  7.69213709E+00
  42   42   42     Br   35  --   2.78691473E+02  3.51983860E+01 -1.85703568E+00  7.88786613E+00
  43   43   43     Br   35  --   2.51590754E+02  3.57474228E+01  2.16738732E+00  7.78161485E+00
  44   44   44     Br   35  --   2.52533772E+02  3.44971764E+01  1.02694836E+01  7.70653972E+00
  45   45   45     Br   35  --   2.31511473E+02  3.59137102E+01  5.99796056E+00  7.57590593E+00
  46   46   46     Br   35  --   2.26539816E+02  3.46896205E+01 -6.21969650E+00  7.58155587E+00
  47   47   47     Br   35  --   2.44342703E+02  3.41930762E+01 -8.54283260E-01  7.62243588E+00
  48   48   48     Br   35  --   2.22099399E+02  3.51800889E+01  1.21240437E+00  7.54467783E+00
  49   49   49     Br   35  --   2.49356804E+02  3.44469169E+01  1.04385296E+00  7.83856127E+00
  50   50   50     Br   35  --   2.50004262E+02  3.76278474E+01  4.37949782E+00  7.79371130E+00
  51   51   51     Br   35  --   2.56254312E+02  4.67452519E+01  2.23302018E+00  7.81477668E+00
  52   52   52     Br   35  --   2.48184726E+02  3.43660832E+01 -5.18212594E+00  7.80868612E+00
  53   53   53     Br   35  --   2.57995558E+02  3.47390566E+01 -1.45555870E+00  7.81113287E+00
  54   54   54     Br   35  --   2.52254739E+02  3.94744361E+01  7.02470813E+00  7.70261050E+00
  55   55   55     Br   35  --   2.08983550E+02  3.46267475E+01  4.24352589E+00  7.56776577E+00
  56   56   56     Br   35  --   2.43817592E+02  3.41626094E+01  5.48253581E-01  7.64721866E+00
  57   57   57     Br   35  --   2.06125194E+02  3.45216924E+01 -2.91627726E+00  7.57757701E+00
  58   58   58     Br   35  --   2.51581894E+02  3.42864619E+01  4.84729973E-02  7.68632723E+00
  59   59   59     Br   35  --   2.44501030E+02  3.41889635E+01 -3.12194389E+00  7.65437917E+00
  60   60   60     Br   35  --   2.54771955E+02  3.45242853E+01 -9.89960029E+00  7.81118812E+00
------------------------------------------------------------------------------------------------
  Sum                            9.92643753E+03  1.60556165E+03  1.84581239E-11  4.66000000E+02
```

critic2 took 17.2 s, reading the grids included, with 16 threads (AMD EPYC).

Then they were found with those settings in the hybrid HSE06.

```
       N       E                     dE             d eps       ncg     rms          rms(c)
DAV:   1    -0.223636651837E+03   -0.22364E+03   -0.64506E+00   928   0.235E+01    0.438E+00
DAV:   2    -0.223823961930E+03   -0.18731E+00   -0.28961E+00   608   0.977E+00    0.512E+00
DAV:   3    -0.223795664764E+03    0.28297E-01   -0.31607E-01   816   0.390E+00    0.525E+00
DAV:   4    -0.223797678213E+03   -0.20134E-02   -0.12272E-01   688   0.118E+00    0.442E+00
DAV:   5    -0.223795116711E+03    0.25615E-02   -0.20101E-02   592   0.929E-01    0.341E+00
DAV:   6    -0.223794648508E+03    0.46820E-03   -0.76485E-03   576   0.342E-01    0.272E+00
DAV:   7    -0.223794550700E+03    0.97808E-04   -0.12767E-03   368   0.139E-01    0.219E+00
DAV:   8    -0.223794587207E+03   -0.36508E-04   -0.98157E-04   320   0.112E-01    0.171E+00
DAV:   9    -0.223794692474E+03   -0.10527E-03   -0.64281E-04   304   0.104E-01    0.133E+00
DAV:  10    -0.223794790803E+03   -0.98329E-04   -0.58727E-04   304   0.112E-01    0.103E+00
DAV:  11    -0.223794888472E+03   -0.97669E-04   -0.55497E-04   304   0.822E-02    0.814E-01
DAV:  12    -0.223794970680E+03   -0.82208E-04   -0.42647E-04   304   0.843E-02    0.643E-01
DAV:  13    -0.223795039159E+03   -0.68479E-04   -0.38511E-04   304   0.682E-02    0.522E-01
DAV:  14    -0.223795095289E+03   -0.56130E-04   -0.31368E-04   304   0.660E-02
   1 F= -.22379510E+03 E0= -.22379510E+03  d E =-.233184E-21
```

```
* Integrated atomic properties
# Integrable properties 1 to 4
# Id   cp   ncp   Name  Z   mult     Volume            Pop             Lap          electrons
  1    1    1      Li   3   --   2.78209201E+01  2.09669508E+00  9.72736469E-02  2.09566246E+00
  2    2    2      Li   3   --   2.81035194E+01  2.10416666E+00 -3.45768719E-01  2.10436577E+00
  3    3    3      Li   3   --   2.84013896E+01  2.09573815E+00  2.03144407E-01  2.09552172E+00
  4    4    4      Li   3   --   2.86768660E+01  2.10025830E+00 -3.46887896E+00  2.09928281E+00
  5    5    5      Li   3   --   2.79447087E+01  2.09667291E+00 -4.96278235E-01  2.09625826E+00
  6    6    6      Li   3   --   2.87944192E+01  2.10024261E+00 -4.11352785E-01  2.10045921E+00
  7    7    7      Li   3   --   2.77527302E+01  2.09721478E+00 -7.78836917E-01  2.09722674E+00
  8    8    8      Na   11  --   6.51075386E+01  1.01783992E+01  1.79809883E+00  6.13281787E+00
  9    9    9      Na   11  --   6.28414403E+01  1.01018510E+01 -5.17675067E-01  6.14162383E+00
  10   10   10     Na   11  --   6.37034034E+01  1.00921106E+01  1.17737292E+00  6.13909341E+00
  11   11   11     Na   11  --   6.44774021E+01  1.00520369E+01  4.95873875E-01  6.13470295E+00
  12   12   12     Na   11  --   6.47553945E+01  1.02088296E+01 -2.34322143E-01  6.13426317E+00
  13   13   13     Na   11  --   6.13383872E+01  1.00996151E+01  3.40379941E+00  6.14296972E+00
  14   14   14     Na   11  --   6.86979229E+01  1.00830482E+01 -4.93571077E-01  6.12413268E+00
  15   15   15     Na   11  --   6.36103875E+01  1.00582556E+01 -1.46158949E+00  6.13738109E+00
  16   16   16     Cu   29  --   1.05571888E+02  2.98513229E+01 -8.14443992E-02  1.05422422E+01
  17   17   17     Cu   29  --   1.00073286E+02  2.74483476E+01  4.22709997E+00  1.05104964E+01
  18   18   18     Cu   29  --   1.04501931E+02  2.74869747E+01  2.12249836E+00  1.06811603E+01
  19   19   19     Cu   29  --   1.06046638E+02  2.73775811E+01 -5.94968014E+00  1.06462578E+01
  20   20   20     Cu   29  --   1.04009165E+02  2.78776478E+01 -3.02537756E+00  1.05085857E+01
  21   21   21     Cu   29  --   1.12394807E+02  2.77909244E+01 -3.38493360E+00  1.09551083E+01
  22   22   22     Cu   29  --   9.67795165E+01  2.75005718E+01 -1.08524233E+00  1.05114224E+01
  23   23   23     Cu   29  --   9.73379193E+01  2.90876008E+01  2.06118630E+00  1.05140979E+01
  24   24   24     Ga   31  --   1.29690351E+02  3.01659754E+01  3.91427160E+00  1.22536144E+01
  25   25   25     Ga   31  --   1.70464212E+02  2.88595696E+01  1.86593075E+00  1.22855678E+01
  26   26   26     Ga   31  --   1.41417179E+02  3.93670960E+01 -9.41324011E+00  1.22686730E+01
  27   27   27     Ga   31  --   1.40359896E+02  2.98664193E+01  3.47853557E-01  1.23502904E+01
  28   28   28     Ga   31  --   1.30423214E+02  2.93860555E+01 -3.01485476E+00  1.22199165E+01
  29   29   29     Ga   31  --   1.52603797E+02  3.35991166E+01 -9.47589815E+00  1.23184964E+01
  30   30   30     Ga   31  --   1.05056781E+02  2.87076376E+01 -1.83284726E+00  1.21376904E+01
  31   31   31     Br   35  --   2.65265995E+02  3.46789424E+01  1.18586257E+01  7.88365637E+00
  32   32   32     Br   35  --   2.67051340E+02  3.46468044E+01 -1.50639358E+00  7.75451599E+00
  33   33   33     Br   35  --   2.66995543E+02  3.49940583E+01  2.21310161E+00  7.86723742E+00
  34   34   34     Br   35  --   2.35072809E+02  3.65072860E+01 -5.62141839E+00  7.66615503E+00
  35   35   35     Br   35  --   2.40326151E+02  3.45339710E+01  1.01424133E+01  7.60181282E+00
  36   36   36     Br   35  --   2.30467975E+02  3.45939110E+01 -1.94119702E+00  7.66547202E+00
  37   37   37     Br   35  --   2.43847485E+02  3.77027884E+01  3.04218678E+00  7.66736321E+00
  38   38   38     Br   35  --   2.44406147E+02  3.55861639E+01  4.65521477E+00  7.71207555E+00
  39   39   39     Br   35  --   2.47124072E+02  3.42738592E+01 -4.43718322E-01  7.64579550E+00
  40   40   40     Br   35  --   2.70332833E+02  3.47613789E+01 -1.35596257E+00  7.86980516E+00
  41   41   41     Br   35  --   2.67901305E+02  3.41438431E+01  1.42161390E+00  7.70456242E+00
  42   42   42     Br   35  --   2.78218290E+02  3.51934270E+01 -1.82358984E+00  7.88206664E+00
  43   43   43     Br   35  --   2.51716207E+02  3.57436876E+01  9.81997645E-01  7.77767819E+00
  44   44   44     Br   35  --   2.52998827E+02  3.44997105E+01  9.71116419E+00  7.70887245E+00
  45   45   45     Br   35  --   2.32231599E+02  3.59175987E+01  6.47138529E+00  7.57939178E+00
  46   46   46     Br   35  --   2.27186400E+02  3.46901594E+01 -5.15425055E+00  7.58166038E+00
  47   47   47     Br   35  --   2.44876044E+02  3.41966011E+01 -5.42435902E-01  7.62626726E+00
  48   48   48     Br   35  --   2.23092967E+02  3.51859494E+01  9.89251255E-01  7.55012905E+00
  49   49   49     Br   35  --   2.49247045E+02  3.44475418E+01  9.48110474E-01  7.83902533E+00
  50   50   50     Br   35  --   2.49908866E+02  3.76244281E+01  2.75893465E+00  7.79021463E+00
  51   51   51     Br   35  --   2.56270842E+02  4.67491906E+01  8.66368197E-01  7.81833883E+00
  52   52   52     Br   35  --   2.48263723E+02  3.43698745E+01 -5.12334451E+00  7.81216248E+00
  53   53   53     Br   35  --   2.58224605E+02  3.47462729E+01 -1.00582023E+00  7.81876880E+00
  54   54   54     Br   35  --   2.52792151E+02  3.94783863E+01  3.63826762E+00  7.70600796E+00
  55   55   55     Br   35  --   2.09928573E+02  3.46274680E+01  4.03896683E+00  7.56833172E+00
  56   56   56     Br   35  --   2.44789601E+02  3.41747001E+01  7.05375126E-01  7.65984064E+00
  57   57   57     Br   35  --   2.07061087E+02  3.45287688E+01 -4.09064826E+00  7.58462593E+00
  58   58   58     Br   35  --   2.52250452E+02  3.42988972E+01  2.08476620E-01  7.69896131E+00
  59   59   59     Br   35  --   2.44962989E+02  3.41988206E+01 -3.08083087E+00  7.66461569E+00
  60   60   60     Br   35  --   2.54868602E+02  3.45282572E+01 -9.20445587E+00  7.81520792E+00
------------------------------------------------------------------------------------------------
  Sum                            9.92643753E+03  1.60556072E+03 -4.54747351E-12  4.66000000E+02
```

The error bar is the root of the sum of the squares of the two changes in each element's mean. It covers the settings and the choice between these two functionals, and not the choice of how to divide space.

| Element | First run (e) | Lighter settings (e) | HSE06 (e) | ± |
| --- | --- | --- | --- | --- |
| Na | +0.867 | +0.868 | +0.864 | 0.004 |
| Li | +0.909 | +0.908 | +0.902 | 0.007 |
| Ga | +0.693 | +0.693 | +0.738 | 0.045 |
| Cu | +0.406 | +0.408 | +0.391 | 0.017 |
| Br | -0.713 | -0.714 | -0.717 | 0.003 |

Hirshfeld's rule divides space otherwise. It shares the density at each point among the atoms in proportion to their free, neutral densities, and usually gives smaller charges. Here it was applied to the smooth valence density of the first run.

```
* Integrated atomic properties
# Integrable properties 1 to 4
# Id   cp   ncp   Name  Z   mult     Volume            Pop             Lap          electrons
  1    1    1      Li   3   --   1.08678478E+02  2.90997524E+00  1.73493140E+00  2.88353787E+00
  2    2    2      Li   3   --   1.23320926E+02  2.90259494E+00  1.67524813E+00  2.87455997E+00
  3    3    3      Li   3   --   1.10836405E+02  2.89796321E+00  1.69644569E+00  2.87094080E+00
  4    4    4      Li   3   --   1.17259300E+02  2.90363099E+00  1.69459146E+00  2.87701424E+00
  5    5    5      Li   3   --   1.07718105E+02  2.90947709E+00  1.72488761E+00  2.88345420E+00
  6    6    6      Li   3   --   1.14750714E+02  2.90622213E+00  1.68886022E+00  2.87981213E+00
  7    7    7      Li   3   --   1.07336974E+02  2.91457926E+00  1.73390055E+00  2.88788362E+00
  8    8    8      Na   11  --   1.44020784E+02  1.08184340E+01  1.36271956E+00  6.82543179E+00
  9    9    9      Na   11  --   1.39086321E+02  1.07949240E+01  1.28465351E+00  6.82609709E+00
  10   10   10     Na   11  --   1.43143286E+02  1.08281465E+01  1.34018460E+00  6.83750762E+00
  11   11   11     Na   11  --   1.44653128E+02  1.11501934E+01  1.36845419E+00  6.83125864E+00
  12   12   12     Na   11  --   1.54836081E+02  1.07952252E+01  1.36094448E+00  6.82648586E+00
  13   13   13     Na   11  --   1.29931332E+02  1.08381300E+01  1.36819870E+00  6.84603541E+00
  14   14   14     Na   11  --   1.61908558E+02  1.07923857E+01  1.43672542E+00  6.81216150E+00
  15   15   15     Na   11  --   1.39895595E+02  1.07929701E+01  1.32169555E+00  6.83263820E+00
  16   16   16     Cu   29  --   1.29627065E+02  2.78806504E+01 -1.52080236E-01  1.08468477E+01
  17   17   17     Cu   29  --   1.26115837E+02  2.85997275E+01  8.72132796E-02  1.08626230E+01
  18   18   18     Cu   29  --   1.22536887E+02  2.80297979E+01 -1.81608127E-01  1.09016364E+01
  19   19   19     Cu   29  --   1.25966397E+02  2.80036633E+01 -2.21227014E-01  1.08965082E+01
  20   20   20     Cu   29  --   1.32115866E+02  2.88507310E+01 -1.65043579E-02  1.08254750E+01
  21   21   21     Cu   29  --   1.17703057E+02  2.85164885E+01 -5.62181830E-01  1.09829448E+01
  22   22   22     Cu   29  --   1.22643795E+02  2.80162971E+01  3.01738601E-02  1.08584438E+01
  23   23   23     Cu   29  --   1.20253279E+02  2.86820488E+01 -2.63453877E-02  1.08714957E+01
  24   24   24     Ga   31  --   1.69212135E+02  3.01089900E+01  1.12462945E+00  1.28237243E+01
  25   25   25     Ga   31  --   2.16343363E+02  3.45931467E+01  9.94504801E-01  1.27607436E+01
  26   26   26     Ga   31  --   1.79768660E+02  2.99205315E+01  1.09548892E+00  1.28170678E+01
  27   27   27     Ga   31  --   1.78795560E+02  3.03014072E+01  1.12290114E+00  1.28415212E+01
  28   28   28     Ga   31  --   1.76591596E+02  2.98888506E+01  1.18383864E+00  1.28312701E+01
  29   29   29     Ga   31  --   1.93184046E+02  3.01795332E+01  9.97651570E-01  1.27937585E+01
  30   30   30     Ga   31  --   1.49751015E+02  2.98990790E+01  1.34298081E+00  1.28483766E+01
  31   31   31     Br   35  --   1.91763399E+02  4.03081600E+01 -1.48537967E+00  7.17538105E+00
  32   32   32     Br   35  --   2.01959878E+02  3.43824110E+01 -1.15686534E+00  7.14820765E+00
  33   33   33     Br   35  --   1.95991570E+02  3.43627682E+01 -1.25327978E+00  7.20881116E+00
  34   34   34     Br   35  --   1.88063195E+02  3.40070725E+01 -8.47457251E-01  7.13181965E+00
  35   35   35     Br   35  --   1.90910804E+02  3.42537513E+01 -7.73215109E-01  7.09532424E+00
  36   36   36     Br   35  --   1.81812637E+02  3.38822466E+01 -8.20233819E-01  7.13524916E+00
  37   37   37     Br   35  --   1.92647711E+02  3.39419738E+01 -8.15125803E-01  7.14226258E+00
  38   38   38     Br   35  --   1.91443942E+02  3.37627955E+01 -1.00899445E+00  7.15333493E+00
  39   39   39     Br   35  --   1.95060248E+02  3.44999224E+01 -7.75133280E-01  7.13791323E+00
  40   40   40     Br   35  --   1.96025821E+02  3.94128222E+01 -1.38195162E+00  7.19279117E+00
  41   41   41     Br   35  --   2.04942784E+02  3.73440940E+01 -1.06832764E+00  7.14362271E+00
  42   42   42     Br   35  --   2.01957140E+02  3.39673071E+01 -1.35186181E+00  7.19995955E+00
  43   43   43     Br   35  --   1.87419210E+02  3.49451521E+01 -1.05864578E+00  7.17060993E+00
  44   44   44     Br   35  --   1.92879272E+02  3.41834679E+01 -8.95813584E-01  7.15551283E+00
  45   45   45     Br   35  --   1.88606207E+02  3.39152377E+01 -6.35682987E-01  7.08664116E+00
  46   46   46     Br   35  --   1.87223034E+02  3.39792315E+01 -4.26225948E-01  7.15120163E+00
  47   47   47     Br   35  --   1.94608976E+02  3.39195623E+01 -7.81498388E-01  7.11449365E+00
  48   48   48     Br   35  --   1.85614738E+02  3.44277918E+01 -4.65927000E-01  7.12922959E+00
  49   49   49     Br   35  --   1.83425179E+02  3.40346735E+01 -1.40634290E+00  7.14389131E+00
  50   50   50     Br   35  --   1.86764255E+02  3.39917985E+01 -1.12184987E+00  7.16714027E+00
  51   51   51     Br   35  --   1.91496135E+02  3.86573611E+01 -1.29024255E+00  7.17773427E+00
  52   52   52     Br   35  --   1.83175673E+02  3.38381953E+01 -1.39503077E+00  7.12725488E+00
  53   53   53     Br   35  --   1.92601673E+02  3.41361066E+01 -1.24284082E+00  7.19569248E+00
  54   54   54     Br   35  --   1.90099827E+02  3.41790557E+01 -9.81319427E-01  7.13550730E+00
  55   55   55     Br   35  --   1.74927586E+02  3.41315784E+01 -4.96181293E-01  7.11279680E+00
  56   56   56     Br   35  --   1.91145964E+02  3.40733364E+01 -9.45239169E-01  7.13094488E+00
  57   57   57     Br   35  --   1.71402468E+02  3.38460163E+01 -5.49186773E-01  7.12307633E+00
  58   58   58     Br   35  --   1.97348844E+02  3.46219560E+01 -1.03940048E+00  7.14115676E+00
  59   59   59     Br   35  --   1.95037566E+02  3.45092498E+01 -9.84350116E-01  7.11259775E+00
  60   60   60     Br   35  --   1.92097254E+02  3.38989525E+01 -1.15827320E+00  7.20258378E+00
------------------------------------------------------------------------------------------------
  Sum                            9.92643753E+03  1.59203984E+03 -9.54907264E-11  4.65999998E+02
```

critic2 took 69.9 s, reading the grids included, with 16 threads (AMD EPYC).

| Element | Valence | Mean N | Hirshfeld charge (e) | Bader charge (e) |
| --- | --- | --- | --- | --- |
| Na | 7 | 6.830 | +0.170 | +0.867 |
| Li | 3 | 2.880 | +0.120 | +0.909 |
| Ga | 13 | 12.817 | +0.183 | +0.693 |
| Cu | 11 | 10.881 | +0.119 | +0.406 |
| Br | 7 | 7.148 | -0.148 | -0.713 |

The nominal charges are oxidation states that were assumed with the composition, and not calculated, so they need not be this structure's. Against them the mean Bader charges are Na +0.87 for +1 (87%), Li +0.91 for +1 (91%), Ga +0.69 for +1 (69%), Cu +0.41 for +1 (41%) and Br -0.71 for -1 (71%).

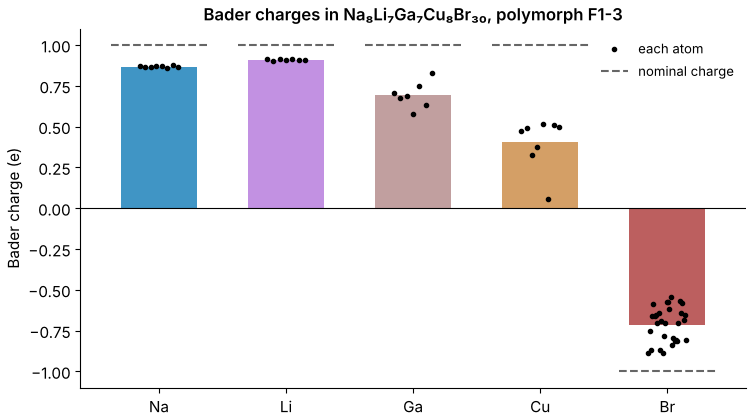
The Bader charge of each atom (dots) and each element's mean (bars), with the assumed nominal charges (dashed).

Neighbours are pairs with no third atom in the sphere that they span, and within 1.2 times either atom's nearest distance, with each distance scaled by the two covalent radii. A contact with under a fifth of the density of the densest one between the same elements is left out, as is one whose line dips twice. Along each pair's straight line the density of all electrons was interpolated, and its least value found. That lies close to the bond critical point of an unbent bond. It is low where closed shells touch, and higher where electrons are shared. Its place divides the distance into two radii.

| Pair | Distance (Å) | In the cell | Least density (e/Å³) | First radius (Å) | Second radius (Å) |
| --- | --- | --- | --- | --- | --- |
| Cu5–Br9 | 2.328 | 1 | 0.498 | 1.05 | 1.28 |
| Cu2–Br18 | 2.337 | 1 | 0.492 | 1.05 | 1.29 |
| Cu5–Br5 | 2.341 | 1 | 0.485 | 1.05 | 1.29 |
| Cu2–Br15 | 2.368 | 1 | 0.463 | 1.07 | 1.30 |
| Cu3–Br16 | 2.368 | 1 | 0.458 | 1.07 | 1.30 |
| Cu1–Br16 | 2.372 | 1 | 0.461 | 1.07 | 1.30 |
| Cu7–Br14 | 2.374 | 1 | 0.452 | 1.07 | 1.31 |
| Cu7–Br27 | 2.382 | 1 | 0.448 | 1.07 | 1.31 |
| Cu1–Br24 | 2.393 | 1 | 0.438 | 1.08 | 1.32 |
| Cu6–Br25 | 2.422 | 1 | 0.412 | 1.09 | 1.33 |
| Cu8–Br27 | 2.429 | 1 | 0.405 | 1.09 | 1.34 |
| Cu4–Br17 | 2.446 | 1 | 0.391 | 1.08 | 1.37 |
| Cu4–Br7 | 2.448 | 1 | 0.389 | 1.08 | 1.37 |
| Cu1–Br6 | 2.456 | 1 | 0.385 | 1.11 | 1.35 |
| Cu8–Br4 | 2.457 | 1 | 0.378 | 1.08 | 1.38 |
| Cu8–Br25 | 2.465 | 1 | 0.378 | 1.11 | 1.36 |
| Cu3–Br13 | 2.512 | 1 | 0.342 | 1.13 | 1.38 |
| Cu8–Br15 | 2.524 | 1 | 0.341 | 1.14 | 1.39 |
| Cu4–Br20 | 2.544 | 1 | 0.324 | 1.12 | 1.42 |
| Cu7–Br18 | 2.601 | 1 | 0.290 | 1.14 | 1.46 |
| Cu2–Br6 | 2.731 | 1 | 0.222 | 1.23 | 1.50 |
| Cu7–Br26 | 2.742 | 1 | 0.218 | 1.21 | 1.54 |
| Cu3–Br25 | 2.745 | 1 | 0.226 | 1.24 | 1.51 |
| Cu5–Br8 | 2.834 | 1 | 0.181 | 1.28 | 1.56 |
| Ga1–Cu4 | 2.316 | 1 | 0.451 | 1.18 | 1.13 |
| Ga5–Cu6 | 2.334 | 1 | 0.442 | 1.19 | 1.14 |
| Ga7–Cu3 | 2.345 | 1 | 0.433 | 1.20 | 1.15 |
| Ga3–Cu6 | 2.404 | 1 | 0.381 | 1.23 | 1.18 |
| Ga7–Cu6 | 2.406 | 1 | 0.390 | 1.23 | 1.18 |
| Ga4–Cu1 | 2.580 | 1 | 0.273 | 1.29 | 1.29 |
| Ga4–Cu5 | 2.668 | 1 | 0.239 | 1.33 | 1.33 |
| Ga6–Cu7 | 2.955 | 1 | 0.141 | 1.48 | 1.48 |
| Cu3–Cu6 | 2.389 | 1 | 0.355 | 1.19 | 1.19 |
| Cu2–Cu8 | 2.609 | 1 | 0.229 | 1.30 | 1.30 |
| Cu2–Cu7 | 2.680 | 1 | 0.201 | 1.34 | 1.34 |
| Ga7–Br29 | 2.479 | 1 | 0.417 | 1.07 | 1.41 |
| Ga1–Br28 | 2.520 | 1 | 0.388 | 1.11 | 1.41 |
| Ga7–Br26 | 2.548 | 1 | 0.362 | 1.10 | 1.45 |
| Ga5–Br11 | 2.576 | 1 | 0.349 | 1.13 | 1.44 |
| Ga5–Br8 | 2.610 | 1 | 0.322 | 1.15 | 1.46 |
| Ga7–Br17 | 2.624 | 1 | 0.316 | 1.13 | 1.50 |
| Ga1–Br2 | 2.639 | 1 | 0.311 | 1.16 | 1.48 |
| Ga3–Br4 | 2.653 | 1 | 0.305 | 1.17 | 1.49 |
| Ga5–Br7 | 2.703 | 1 | 0.270 | 1.19 | 1.51 |
| Ga3–Br5 | 2.724 | 1 | 0.270 | 1.20 | 1.53 |
| Ga3–Br22 | 2.793 | 1 | 0.232 | 1.23 | 1.56 |
| Ga4–Br6 | 2.898 | 1 | 0.195 | 1.30 | 1.59 |
| Ga2–Br21 | 2.899 | 1 | 0.192 | 1.30 | 1.59 |
| Ga1–Br19 | 2.909 | 1 | 0.181 | 1.31 | 1.60 |
| Ga2–Br30 | 2.916 | 1 | 0.188 | 1.31 | 1.60 |
| Ga6–Br15 | 2.917 | 1 | 0.188 | 1.31 | 1.60 |
| Ga6–Br24 | 3.009 | 1 | 0.161 | 1.38 | 1.62 |
| Ga2–Br18 | 3.069 | 1 | 0.145 | 1.41 | 1.66 |
| Ga6–Br14 | 3.152 | 1 | 0.128 | 1.45 | 1.70 |
| Ga6–Br23 | 3.158 | 1 | 0.125 | 1.48 | 1.67 |
| Ga6–Br27 | 3.198 | 1 | 0.119 | 1.47 | 1.73 |
| Ga2–Br28 | 3.242 | 1 | 0.102 | 1.52 | 1.72 |
| Na6–Br3 | 2.777 | 1 | 0.109 | 1.11 | 1.67 |
| Na8–Br23 | 2.843 | 1 | 0.094 | 1.14 | 1.71 |
| Na4–Br16 | 2.848 | 1 | 0.090 | 1.14 | 1.71 |
| Na4–Br30 | 2.851 | 1 | 0.092 | 1.14 | 1.71 |
| Na2–Br3 | 2.857 | 1 | 0.093 | 1.11 | 1.74 |
| Na8–Br7 | 2.858 | 1 | 0.092 | 1.14 | 1.71 |
| Na3–Br29 | 2.867 | 1 | 0.089 | 1.15 | 1.72 |
| Na2–Br21 | 2.868 | 1 | 0.090 | 1.12 | 1.75 |
| Na1–Br21 | 2.870 | 1 | 0.087 | 1.15 | 1.72 |
| Na3–Br9 | 2.874 | 1 | 0.090 | 1.12 | 1.75 |
| Na5–Br2 | 2.881 | 1 | 0.085 | 1.15 | 1.73 |
| Na6–Br13 | 2.884 | 1 | 0.086 | 1.15 | 1.73 |
| Na1–Br30 | 2.893 | 1 | 0.083 | 1.16 | 1.74 |
| Na5–Br28 | 2.893 | 1 | 0.085 | 1.13 | 1.76 |
| Na1–Br29 | 2.902 | 1 | 0.083 | 1.13 | 1.77 |
| Na3–Br12 | 2.903 | 1 | 0.081 | 1.16 | 1.74 |
| Na3–Br30 | 2.905 | 1 | 0.081 | 1.16 | 1.74 |
| Na6–Br25 | 2.907 | 1 | 0.084 | 1.13 | 1.77 |
| Na6–Br22 | 2.913 | 1 | 0.080 | 1.17 | 1.75 |
| Na5–Br10 | 2.917 | 1 | 0.079 | 1.14 | 1.78 |
| Na2–Br13 | 2.918 | 1 | 0.078 | 1.17 | 1.75 |
| Na4–Br19 | 2.918 | 1 | 0.079 | 1.14 | 1.78 |
| Na8–Br10 | 2.928 | 1 | 0.078 | 1.14 | 1.79 |
| Na5–Br14 | 2.929 | 1 | 0.073 | 1.17 | 1.76 |
| Na6–Br15 | 2.931 | 1 | 0.076 | 1.17 | 1.76 |
| Na8–Br11 | 2.931 | 1 | 0.079 | 1.14 | 1.79 |
| Na2–Br1 | 2.937 | 1 | 0.075 | 1.15 | 1.79 |
| Na2–Br10 | 2.937 | 1 | 0.076 | 1.15 | 1.79 |
| Na7–Br13 | 2.941 | 1 | 0.075 | 1.15 | 1.79 |
| Na5–Br11 | 2.943 | 1 | 0.075 | 1.15 | 1.80 |
| Na4–Br27 | 2.947 | 1 | 0.071 | 1.18 | 1.77 |
| Na2–Br24 | 2.954 | 1 | 0.073 | 1.15 | 1.80 |
| Na1–Br20 | 2.955 | 1 | 0.073 | 1.15 | 1.80 |
| Na7–Br17 | 2.956 | 1 | 0.072 | 1.15 | 1.80 |
| Na4–Br7 | 2.958 | 1 | 0.069 | 1.18 | 1.77 |
| Na1–Br3 | 2.963 | 1 | 0.071 | 1.16 | 1.81 |
| Na3–Br8 | 2.968 | 1 | 0.073 | 1.16 | 1.81 |
| Na6–Br6 | 2.971 | 1 | 0.070 | 1.16 | 1.81 |
| Na7–Br14 | 2.983 | 1 | 0.069 | 1.16 | 1.82 |
| Na1–Br17 | 2.993 | 1 | 0.067 | 1.17 | 1.83 |
| Na7–Br4 | 2.998 | 1 | 0.063 | 1.20 | 1.80 |
| Na4–Br9 | 3.013 | 1 | 0.062 | 1.18 | 1.84 |
| Na7–Br1 | 3.015 | 1 | 0.064 | 1.18 | 1.84 |
| Na8–Br20 | 3.018 | 1 | 0.064 | 1.18 | 1.84 |
| Na5–Br1 | 3.036 | 1 | 0.060 | 1.18 | 1.85 |
| Na7–Br5 | 3.040 | 1 | 0.059 | 1.19 | 1.85 |
| Na8–Br19 | 3.056 | 1 | 0.058 | 1.19 | 1.86 |
| Na3–Br26 | 3.058 | 1 | 0.059 | 1.19 | 1.87 |
| Li2–Br3 | 2.538 | 1 | 0.104 | 0.81 | 1.73 |
| Li2–Br2 | 2.542 | 1 | 0.103 | 0.81 | 1.73 |
| Li2–Br20 | 2.550 | 1 | 0.103 | 0.82 | 1.73 |
| Li4–Br12 | 2.570 | 1 | 0.100 | 0.82 | 1.75 |
| Li2–Br6 | 2.578 | 1 | 0.096 | 0.82 | 1.75 |
| Li6–Br23 | 2.579 | 1 | 0.098 | 0.83 | 1.75 |
| Li3–Br30 | 2.584 | 1 | 0.097 | 0.83 | 1.76 |
| Li4–Br8 | 2.584 | 1 | 0.094 | 0.83 | 1.76 |
| Li7–Br12 | 2.600 | 1 | 0.092 | 0.83 | 1.77 |
| Li6–Br13 | 2.603 | 1 | 0.091 | 0.83 | 1.77 |
| Li6–Br10 | 2.604 | 1 | 0.092 | 0.83 | 1.77 |
| Li4–Br20 | 2.617 | 1 | 0.088 | 0.84 | 1.78 |
| Li5–Br12 | 2.638 | 1 | 0.087 | 0.84 | 1.79 |
| Li3–Br3 | 2.640 | 1 | 0.082 | 0.84 | 1.80 |
| Li7–Br1 | 2.640 | 1 | 0.083 | 0.84 | 1.80 |
| Li5–Br21 | 2.649 | 1 | 0.080 | 0.85 | 1.80 |
| Li1–Br23 | 2.654 | 1 | 0.082 | 0.85 | 1.80 |
| Li7–Br4 | 2.662 | 1 | 0.081 | 0.85 | 1.81 |
| Li3–Br10 | 2.699 | 1 | 0.072 | 0.86 | 1.84 |
| Li4–Br21 | 2.699 | 1 | 0.071 | 0.86 | 1.84 |
| Li1–Br2 | 2.703 | 1 | 0.072 | 0.86 | 1.84 |
| Li1–Br19 | 2.707 | 1 | 0.070 | 0.87 | 1.84 |
| Li6–Br14 | 2.714 | 1 | 0.071 | 0.87 | 1.85 |
| Li1–Br1 | 2.723 | 1 | 0.069 | 0.87 | 1.85 |
| Li5–Br19 | 2.743 | 1 | 0.065 | 0.88 | 1.87 |
| Li7–Br22 | 2.769 | 1 | 0.062 | 0.89 | 1.88 |
| Li3–Br19 | 2.772 | 1 | 0.060 | 0.89 | 1.88 |
| Li5–Br28 | 2.781 | 1 | 0.061 | 0.89 | 1.89 |
| Li5–Br1 | 2.782 | 1 | 0.060 | 0.89 | 1.89 |
| Li1–Br22 | 2.805 | 1 | 0.056 | 0.90 | 1.91 |
| Li7–Br24 | 2.814 | 1 | 0.056 | 0.90 | 1.91 |
| Li3–Br22 | 2.865 | 1 | 0.048 | 0.92 | 1.95 |
| Li1–Br5 | 2.970 | 1 | 0.037 | 0.95 | 2.02 |
| Li5–Br9 | 3.087 | 1 | 0.030 | 0.99 | 2.10 |
| Li6–Br22 | 3.087 | 1 | 0.032 | 0.99 | 2.10 |
| Na8–Cu4 | 3.308 | 1 | 0.041 | 1.32 | 1.98 |
| Na6–Cu3 | 3.377 | 1 | 0.037 | 1.35 | 2.03 |
| Na6–Cu8 | 3.399 | 1 | 0.040 | 1.33 | 2.07 |
| Na1–Ga2 | 3.963 | 1 | 0.031 | 1.47 | 2.50 |
| Na4–Ga2 | 4.075 | 1 | 0.025 | 1.55 | 2.53 |

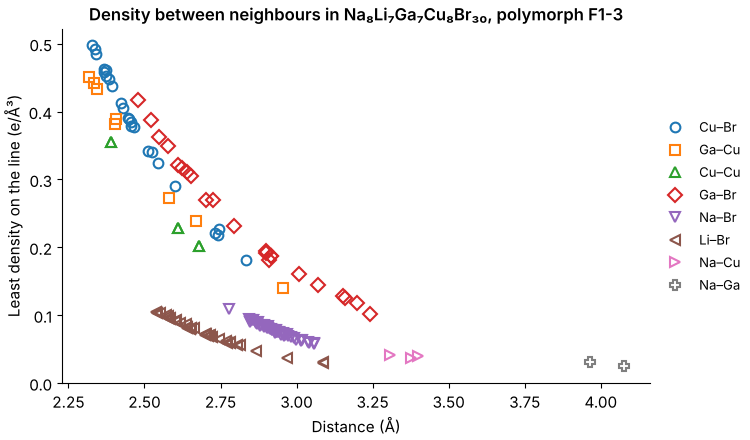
The least electron density on the straight line between each pair of neighbours, against their distance.

This is the density in e/Å³ along the densest contact of each pair of elements, against the share of the way from the first atom to the second.

| Share | Cu–Br, 2.33 Å | Ga–Cu, 2.32 Å | Cu–Cu, 2.39 Å | Ga–Br, 2.48 Å | Na–Br, 2.78 Å | Li–Br, 2.54 Å | Na–Cu, 3.31 Å | Na–Ga, 3.96 Å |
| --- | --- | --- | --- | --- | --- | --- | --- | --- |
| 0.15 | 27 | 30.4 | 25.2 | 24.5 | 6.76 | 1.71 | 3.62 | 1.67 |
| 0.20 | 10.5 | 10.3 | 9.61 | 7.63 | 2.27 | 0.531 | 0.987 | 0.365 |
| 0.25 | 3.89 | 3.59 | 3.58 | 2.52 | 0.772 | 0.195 | 0.285 | 0.0951 |
| 0.30 | 1.59 | 1.52 | 1.51 | 1.03 | 0.287 | 0.111 | 0.0972 | 0.0399 |
| 0.35 | 0.81 | 0.857 | 0.779 | 0.574 | 0.138 | 0.109 | 0.0488 | 0.0309 |
| 0.40 | 0.552 | 0.603 | 0.496 | 0.437 | 0.109 | 0.142 | 0.0412 | 0.0313 |
| 0.45 | 0.498 | 0.493 | 0.385 | 0.42 | 0.133 | 0.2 | 0.0466 | 0.034 |
| 0.50 | 0.551 | 0.453 | 0.355 | 0.47 | 0.193 | 0.291 | 0.0587 | 0.0377 |
| 0.55 | 0.68 | 0.471 | 0.381 | 0.578 | 0.295 | 0.426 | 0.0789 | 0.0442 |
| 0.60 | 0.878 | 0.586 | 0.493 | 0.756 | 0.457 | 0.628 | 0.115 | 0.057 |
| 0.65 | 1.16 | 0.907 | 0.768 | 1.01 | 0.706 | 0.912 | 0.18 | 0.0847 |
| 0.70 | 1.59 | 1.77 | 1.5 | 1.39 | 1.06 | 1.31 | 0.332 | 0.145 |
| 0.75 | 2.67 | 4.2 | 3.57 | 2.16 | 1.62 | 2.04 | 0.756 | 0.289 |
| 0.80 | 7.27 | 11 | 9.6 | 5.32 | 3.24 | 4.79 | 2.22 | 0.755 |
| 0.85 | 28.6 | 27.7 | 25.2 | 21.7 | 12.7 | 19.5 | 8.35 | 3.14 |

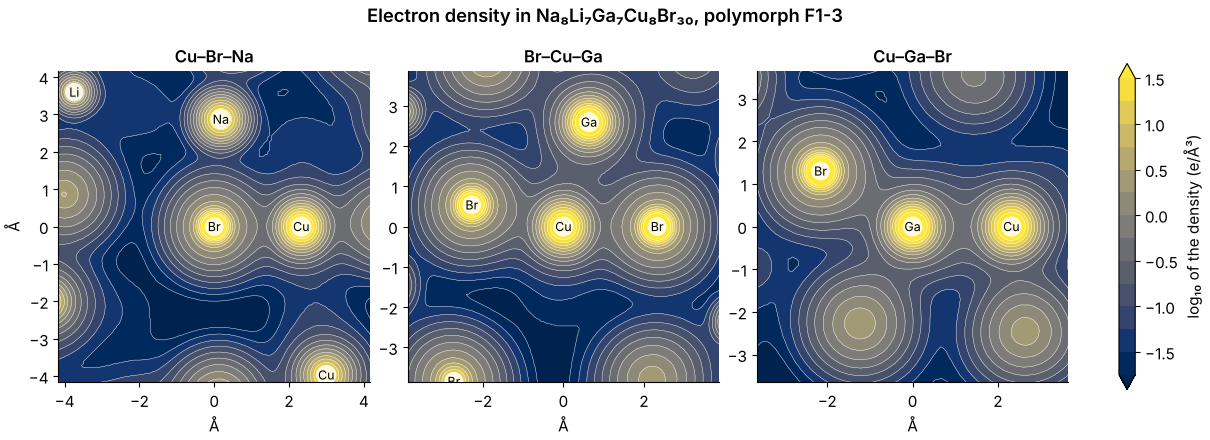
The density of all electrons in planes through Cu–Br–Na, Br–Cu–Ga and Cu–Ga–Br, with contours a quarter of a decade apart. Atoms within 0.35 Å of a plane are labelled.

The electron localisation function, ELF, is near 1 where electrons pair, 0.5 in a uniform gas, and near 0 between closed shells. It was found from the smooth valence orbitals on a grid of 64×80×80 points, so it is only qualitative near a nucleus, and means nothing inside the cores. These are its values along the same lines.

| Share | Cu–Br | Ga–Cu | Cu–Cu | Ga–Br | Na–Br | Li–Br | Na–Cu | Na–Ga |
| --- | --- | --- | --- | --- | --- | --- | --- | --- |
| 0.25 | 0.09 | 0.16 | 0.15 | 0.15 | 0.32 | 0.12 | 0.21 | 0.04 |
| 0.30 | 0.14 | 0.26 | 0.21 | 0.18 | 0.13 | 0.00 | 0.03 | 0.01 |
| 0.35 | 0.14 | 0.31 | 0.21 | 0.17 | 0.03 | 0.09 | 0.01 | 0.01 |
| 0.40 | 0.15 | 0.36 | 0.21 | 0.23 | 0.03 | 0.35 | 0.02 | 0.03 |
| 0.45 | 0.30 | 0.44 | 0.25 | 0.42 | 0.23 | 0.69 | 0.05 | 0.03 |
| 0.50 | 0.55 | 0.41 | 0.28 | 0.64 | 0.59 | 0.82 | 0.09 | 0.03 |
| 0.55 | 0.74 | 0.27 | 0.24 | 0.76 | 0.80 | 0.85 | 0.12 | 0.04 |
| 0.60 | 0.82 | 0.20 | 0.20 | 0.82 | 0.85 | 0.87 | 0.14 | 0.07 |
| 0.65 | 0.85 | 0.20 | 0.21 | 0.85 | 0.88 | 0.88 | 0.16 | 0.13 |
| 0.70 | 0.83 | 0.20 | 0.21 | 0.84 | 0.88 | 0.88 | 0.17 | 0.23 |
| 0.75 | 0.79 | 0.14 | 0.15 | 0.80 | 0.87 | 0.85 | 0.21 | 0.21 |

| Pair | Mean ELF where the density is least |
| --- | --- |
| Cu–Br | 0.22 |
| Ga–Cu | 0.36 |
| Cu–Cu | 0.21 |
| Ga–Br | 0.26 |
| Na–Br | 0.02 |
| Li–Br | 0.02 |
| Na–Cu | 0.02 |
| Na–Ga | 0.02 |

Its maxima above 0.6 that lie over 0.45 Å from every nucleus mark bonding pairs, lone pairs, or the closed outer shell of an anion or a cation. One this close to a heavy atom can lie inside its core. In a void with almost no density the function is unreliable. Those over 0.5 Å beyond the nearest atom's covalent radius aren't listed. This is the highest beside each site.

| Nearest site | ELF | Fractional position | Distance (Å) | Next nearest | Its distance (Å) |
| --- | --- | --- | --- | --- | --- |
| Br25 | 0.91 | 0.953 0.875 0.712 | 0.79 | Cu6 | 2.84 |
| Br16 | 0.91 | 0.484 0.738 0.675 | 0.80 | Cu3 | 2.53 |
| Br5 | 0.91 | 0.891 0.212 0.488 | 0.82 | Li1 | 2.30 |
| Br17 | 0.91 | 0.375 0.450 0.800 | 0.81 | Na1 | 2.35 |
| Br4 | 0.91 | 0.219 0.638 0.625 | 0.84 | Cu8 | 2.76 |
| Br26 | 0.91 | 0.609 0.300 0.625 | 0.80 | Ga7 | 2.75 |
| Br9 | 0.91 | 0.844 0.088 0.812 | 0.82 | Cu5 | 2.68 |
| Br7 | 0.91 | 0.297 0.788 0.812 | 0.82 | Cu4 | 2.77 |
| Br29 | 0.91 | 0.797 0.675 0.012 | 0.82 | Ga7 | 2.86 |
| Br28 | 0.90 | 0.938 0.938 0.912 | 0.80 | Ga1 | 2.85 |
| Br6 | 0.90 | 0.734 0.850 0.388 | 0.87 | Li2 | 1.74 |
| Br11 | 0.90 | 0.078 0.750 0.125 | 0.80 | Ga5 | 2.86 |
| Br2 | 0.90 | 0.906 0.938 0.212 | 0.85 | Na5 | 2.15 |
| Br15 | 0.90 | 0.938 0.725 0.338 | 0.80 | Na6 | 2.57 |
| Br27 | 0.90 | 0.391 0.988 0.712 | 0.84 | Na4 | 2.18 |
| Br24 | 0.90 | 0.344 0.662 0.288 | 0.85 | Li4 | 2.72 |
| Br14 | 0.90 | 0.188 0.088 0.375 | 0.86 | Na5 | 2.23 |
| Br8 | 0.90 | 0.125 0.488 0.838 | 0.83 | Ga5 | 2.88 |
| Br13 | 0.90 | 0.531 0.412 0.462 | 0.85 | Li6 | 1.80 |
| Br18 | 0.90 | 0.156 0.138 0.750 | 0.78 | Ga2 | 2.29 |
| Br20 | 0.90 | 0.500 0.725 0.150 | 0.88 | Li2 | 1.68 |
| Br21 | 0.89 | 0.250 0.350 0.088 | 0.85 | Na2 | 2.02 |
| Br30 | 0.89 | 0.547 0.275 0.012 | 0.92 | Li3 | 1.68 |
| Br23 | 0.89 | 0.562 0.138 0.375 | 0.89 | Li6 | 1.70 |
| Br22 | 0.89 | 0.875 0.438 0.362 | 0.84 | Li7 | 1.93 |
| Br12 | 0.89 | 0.891 0.475 0.125 | 0.81 | Na3 | 2.60 |
| Br19 | 0.89 | 0.781 0.150 0.088 | 0.84 | Li5 | 1.91 |
| Br3 | 0.89 | 0.531 0.500 0.212 | 0.83 | Na2 | 2.04 |
| Br10 | 0.89 | 0.375 0.100 0.138 | 0.84 | Na8 | 2.16 |
| Br1 | 0.89 | 0.000 0.250 0.300 | 0.92 | Li1 | 1.82 |
| Ga2 | 0.70 | 0.203 0.975 0.900 | 1.41 | Br7 | 2.70 |
| Ga5 | 0.64 | 0.969 0.738 0.875 | 1.23 | Cu6 | 1.64 |
| Ga1 | 0.63 | 0.641 0.762 0.900 | 1.32 | Cu4 | 1.80 |
| Ga3 | 0.60 | 0.797 0.462 0.625 | 1.29 | Cu6 | 1.99 |

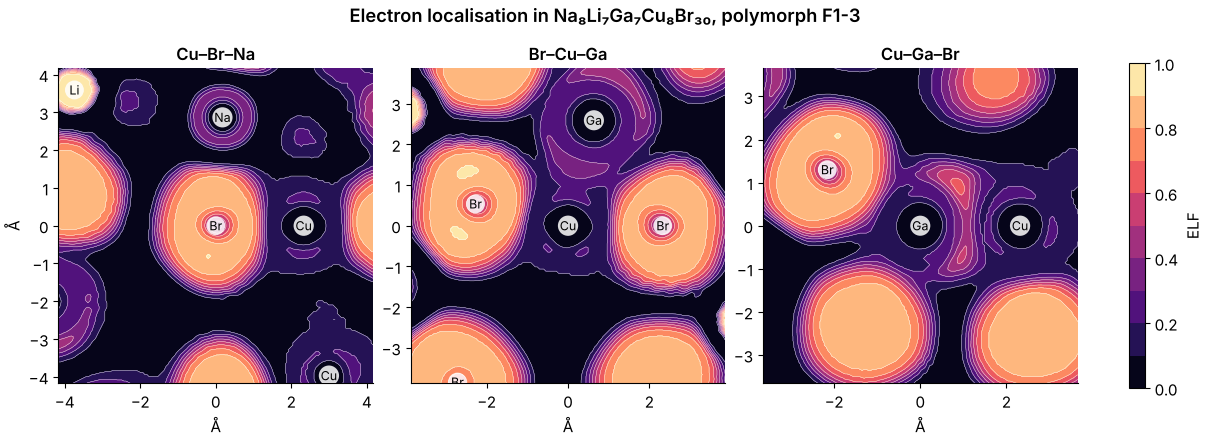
The electron localisation function of the valence electrons in planes through Cu–Br–Na, Br–Cu–Ga and Cu–Ga–Br. Atoms within 0.35 Å of a plane are labelled, and values inside their cores mean nothing. Any specks or ragged edges where the density is low are numerical noise.

VASP averages an electron's electrostatic energy in the smooth density over a small sphere round each nucleus. Between atoms of one element, a lower energy tends to bind the core electrons more tightly. It isn't a core level, which also feels exchange and correlation, and the true shape of the atom's own shells inside its sphere. So calculated core levels can split by more or less. These are VASP's values in eV, with the atoms in order of atomic number.

```
 average (electrostatic) potential at core
       1 -44.5321       2 -44.2220       3 -44.4273       4 -44.3507       5 -44.4109
       6 -44.3435       7 -44.4216       8 -52.1186       9 -51.9614      10 -52.0386
      11 -52.2670      12 -52.1232      13 -52.1636      14 -52.4280      15 -52.0810
      16 -62.0915      17 -61.9481      18 -62.0743      19 -61.8160      20 -62.4110
      21 -62.6333      22 -61.9481      23 -61.7192      24-119.1306      25-119.0902
      26-119.2381      27-119.2534      28-119.1951      29-119.1223      30-119.4143
      31 -68.3842      32 -68.5433      33 -68.0966      34 -68.7604      35 -69.1269
      36 -68.8802      37 -68.7122      38 -68.5716      39 -68.6375      40 -68.2350
      41 -68.5644      42 -68.0822      43 -68.5356      44 -68.6641      45 -69.0108
      46 -68.6035      47 -68.9132      48 -68.8671      49 -68.5533      50 -68.4759
      51 -68.3347      52 -68.6034      53 -68.3018      54 -68.5878      55 -69.0787
      56 -68.7099      57 -68.9681      58 -68.5730      59 -68.6363      60 -68.2343
```

| Site | Energy at the core (eV) | Below the element's mean (eV) | Madelung potential of the Bader charges (V) | Of the nominal charges (V) |
| --- | --- | --- | --- | --- |
| Na1 | -52.119 | -0.03 | -7.56 | -9.93 |
| Na2 | -51.961 | -0.19 | -7.15 | -9.39 |
| Na3 | -52.039 | -0.11 | -6.76 | -8.91 |
| Na4 | -52.267 | +0.12 | -6.93 | -8.70 |
| Na5 | -52.123 | -0.02 | -7.45 | -9.93 |
| Na6 | -52.164 | +0.02 | -6.45 | -6.81 |
| Na7 | -52.428 | +0.28 | -7.42 | -9.46 |
| Na8 | -52.081 | -0.07 | -6.59 | -8.16 |
| Li1 | -44.532 | +0.15 | -8.32 | -10.68 |
| Li2 | -44.222 | -0.16 | -8.49 | -10.60 |
| Li3 | -44.427 | +0.04 | -8.41 | -10.68 |
| Li4 | -44.351 | -0.04 | -8.50 | -11.09 |
| Li5 | -44.411 | +0.02 | -8.31 | -10.91 |
| Li6 | -44.343 | -0.04 | -7.33 | -8.54 |
| Li7 | -44.422 | +0.03 | -8.08 | -10.27 |
| Ga1 | -119.131 | -0.08 | -4.71 | -5.78 |
| Ga2 | -119.090 | -0.12 | -6.01 | -8.63 |
| Ga3 | -119.238 | +0.03 | -4.15 | -3.68 |
| Ga4 | -119.253 | +0.05 | -3.64 | -4.99 |
| Ga5 | -119.195 | -0.01 | -5.21 | -4.88 |
| Ga6 | -119.122 | -0.08 | -4.43 | -6.52 |
| Ga7 | -119.414 | +0.21 | -4.47 | -2.21 |
| Cu1 | -62.092 | +0.01 | -4.48 | -7.49 |
| Cu2 | -61.948 | -0.13 | -4.76 | -8.00 |
| Cu3 | -62.074 | -0.01 | -1.42 | -2.18 |
| Cu4 | -61.816 | -0.26 | -2.77 | -6.48 |
| Cu5 | -62.411 | +0.33 | -5.51 | -9.51 |
| Cu6 | -62.633 | +0.55 | +3.54 | +2.42 |
| Cu7 | -61.948 | -0.13 | -4.86 | -8.23 |
| Cu8 | -61.719 | -0.36 | -4.33 | -7.14 |
| Br1 | -68.384 | -0.22 | +7.90 | +7.36 |
| Br2 | -68.543 | -0.06 | +6.08 | +6.91 |
| Br3 | -68.097 | -0.51 | +7.43 | +7.33 |
| Br4 | -68.760 | +0.15 | +5.55 | +8.68 |
| Br5 | -69.127 | +0.52 | +4.65 | +7.65 |
| Br6 | -68.880 | +0.27 | +5.55 | +9.16 |
| Br7 | -68.712 | +0.10 | +5.64 | +9.22 |
| Br8 | -68.572 | -0.04 | +5.74 | +7.97 |
| Br9 | -68.638 | +0.03 | +5.16 | +7.73 |
| Br10 | -68.235 | -0.37 | +7.86 | +8.06 |
| Br11 | -68.564 | -0.04 | +5.44 | +6.96 |
| Br12 | -68.082 | -0.53 | +7.36 | +6.54 |
| Br13 | -68.536 | -0.07 | +7.55 | +10.69 |
| Br14 | -68.664 | +0.06 | +6.15 | +8.39 |
| Br15 | -69.011 | +0.40 | +4.75 | +8.37 |
| Br16 | -68.603 | 0.00 | +4.54 | +9.77 |
| Br17 | -68.913 | +0.30 | +5.17 | +8.55 |
| Br18 | -68.867 | +0.26 | +3.38 | +7.19 |
| Br19 | -68.553 | -0.05 | +7.89 | +8.33 |
| Br20 | -68.476 | -0.13 | +7.12 | +8.57 |
| Br21 | -68.335 | -0.27 | +6.49 | +6.57 |
| Br22 | -68.603 | 0.00 | +7.67 | +8.95 |
| Br23 | -68.302 | -0.31 | +7.43 | +8.92 |
| Br24 | -68.588 | -0.02 | +5.93 | +8.25 |
| Br25 | -69.079 | +0.47 | +5.37 | +12.77 |
| Br26 | -68.710 | +0.10 | +6.17 | +9.88 |
| Br27 | -68.968 | +0.36 | +5.30 | +10.03 |
| Br28 | -68.573 | -0.04 | +5.74 | +8.33 |
| Br29 | -68.636 | +0.03 | +5.97 | +8.49 |
| Br30 | -68.234 | -0.37 | +6.73 | +7.22 |

The Madelung potentials are Ewald sums over point charges at the other nuclei. A higher one binds electrons more tightly, but it leaves out the atom's own charge and the shapes of its neighbours, so it need not follow small shifts. Their energy, E = ½ Σ qV, is -2.26 eV per atom with the Bader charges and -4.00 with the nominal ones.

## Thermal expansion and heat capacity of polymorph F1-3

The phonons here are calculated in the learned interatomic potential that was used for the structure search.

A harmonic crystal doesn't expand. A real one does because its frequencies change with strain, so that straining it can lower the phonons' free energy at the cost of some elastic energy. Two routes are taken. The first expands to first order about the static structure, which gives every direction. The second finds the least of the free energy over several volumes, which also gives the bulk modulus against temperature, but it keeps the static shape of the cell at each volume. Neither includes the change of frequency that the phonons' own amplitudes bring.

### Polymorph F1-3

The structure (P1, 60 atoms) was taken from DFT and relaxed again in the learned potential, since phonons need a structure at rest in the forces that are used. Its volume went from 24.516 to 24.804 Å³ per atom, a change of 1.2%, and the furthest that an atom moved within the cell was 0.683 Å. The conventional cell is then a = 10.710, b = 12.692 and c = 13.458 Å, with α = 112.7°, β = 96.2° and γ = 112.4°.

The force constants come from moving each of the 60 atoms of the primitive cell by ±0.02 Å along three axes, in a supercell of 1680 atoms whose shortest repeat is 36.0 Å. On a mesh of 8×6×6 wave vectors, which avoids Γ, the frequencies reach 9.98 THz and average 3.54 THz. The lowest is 0.11 THz, so none is imaginary.

The mesh's modes are spread as follows, per atom of the crystal. Each mode is divided among the elements by their shares of its kinetic energy.

| Frequency (THz) | All | Li | Na | Cu | Ga | Br |
| --- | --- | --- | --- | --- | --- | --- |
| 0.00 to 0.33 | 0.0027 | 0.0000 | 0.0001 | 0.0004 | 0.0004 | 0.0017 |
| 0.33 to 0.67 | 0.0344 | 0.0004 | 0.0010 | 0.0103 | 0.0041 | 0.0186 |
| 0.67 to 1.00 | 0.1208 | 0.0016 | 0.0033 | 0.0306 | 0.0213 | 0.0641 |
| 1.00 to 1.33 | 0.2078 | 0.0030 | 0.0059 | 0.0568 | 0.0336 | 0.1084 |
| 1.33 to 1.66 | 0.2500 | 0.0030 | 0.0087 | 0.0578 | 0.0428 | 0.1376 |
| 1.66 to 2.00 | 0.2378 | 0.0033 | 0.0108 | 0.0300 | 0.0411 | 0.1527 |
| 2.00 to 2.33 | 0.2413 | 0.0034 | 0.0113 | 0.0196 | 0.0369 | 0.1701 |
| 2.33 to 2.66 | 0.2109 | 0.0030 | 0.0095 | 0.0147 | 0.0300 | 0.1537 |
| 2.66 to 2.99 | 0.1745 | 0.0031 | 0.0091 | 0.0142 | 0.0155 | 0.1326 |
| 2.99 to 3.33 | 0.1712 | 0.0033 | 0.0136 | 0.0148 | 0.0140 | 0.1255 |
| 3.33 to 3.66 | 0.1240 | 0.0033 | 0.0176 | 0.0128 | 0.0084 | 0.0819 |
| 3.66 to 3.99 | 0.1299 | 0.0042 | 0.0315 | 0.0118 | 0.0129 | 0.0696 |
| 3.99 to 4.32 | 0.1610 | 0.0088 | 0.0491 | 0.0150 | 0.0117 | 0.0764 |
| 4.32 to 4.66 | 0.1441 | 0.0087 | 0.0533 | 0.0156 | 0.0086 | 0.0579 |
| 4.66 to 4.99 | 0.1150 | 0.0058 | 0.0403 | 0.0172 | 0.0051 | 0.0465 |
| 4.99 to 5.32 | 0.1044 | 0.0104 | 0.0454 | 0.0134 | 0.0054 | 0.0297 |
| 5.32 to 5.65 | 0.0650 | 0.0107 | 0.0269 | 0.0069 | 0.0052 | 0.0154 |
| 5.65 to 5.99 | 0.0808 | 0.0213 | 0.0279 | 0.0094 | 0.0084 | 0.0138 |
| 5.99 to 6.32 | 0.0793 | 0.0222 | 0.0210 | 0.0137 | 0.0091 | 0.0133 |
| 6.32 to 6.65 | 0.0443 | 0.0201 | 0.0042 | 0.0065 | 0.0050 | 0.0085 |
| 6.65 to 6.99 | 0.0338 | 0.0225 | 0.0025 | 0.0028 | 0.0028 | 0.0030 |
| 6.99 to 7.32 | 0.0514 | 0.0272 | 0.0021 | 0.0085 | 0.0069 | 0.0067 |
| 7.32 to 7.65 | 0.0324 | 0.0186 | 0.0010 | 0.0048 | 0.0046 | 0.0034 |
| 7.65 to 7.98 | 0.0333 | 0.0185 | 0.0005 | 0.0043 | 0.0076 | 0.0024 |
| 7.98 to 8.32 | 0.0337 | 0.0160 | 0.0009 | 0.0076 | 0.0070 | 0.0023 |
| 8.32 to 8.65 | 0.0384 | 0.0345 | 0.0012 | 0.0003 | 0.0009 | 0.0014 |
| 8.65 to 8.98 | 0.0111 | 0.0100 | 0.0004 | 0.0001 | 0.0002 | 0.0005 |
| 8.98 to 9.31 | 0.0156 | 0.0147 | 0.0002 | 0.0000 | 0.0001 | 0.0006 |
| 9.31 to 9.65 | 0.0177 | 0.0167 | 0.0003 | 0.0000 | 0.0001 | 0.0006 |
| 9.65 to 9.98 | 0.0333 | 0.0315 | 0.0005 | 0.0001 | 0.0002 | 0.0010 |

#### Heat capacity and entropy

With x = hν/kT, a mode adds k·x²eˣ/(eˣ − 1)² to the heat capacity, k[x/(eˣ − 1) − ln(1 − e⁻ˣ)] to the entropy, and hν/2 + kT ln(1 − e⁻ˣ) to the free energy. These are averaged over the mesh, and given per atom. The mean square frequency is 17.12 THz², which corresponds to a Debye temperature of (h/k)·√(5⟨ν²⟩/3) = 256 K.

| T (K) | Free energy (meV) | Energy (meV) | Entropy (k) | Cv (k) | Cv (J/(g K)) |
| --- | --- | --- | --- | --- | --- |
| 0 | 21.97 | 21.97 | 0.0000 | 0.0000 | 0.0000 |
| 30 | 21.60 | 22.79 | 0.4624 | 0.8530 | 0.1174 |
| 40 | 21.07 | 23.68 | 0.7566 | 1.1993 | 0.1650 |
| 50 | 20.29 | 24.84 | 1.0563 | 1.4885 | 0.2048 |
| 75 | 17.24 | 28.65 | 1.7660 | 2.0038 | 0.2757 |
| 100 | 12.75 | 33.33 | 2.3889 | 2.3159 | 0.3186 |
| 125 | 7.00 | 38.55 | 2.9281 | 2.5099 | 0.3453 |
| 150 | 0.18 | 44.10 | 3.3976 | 2.6354 | 0.3626 |
| 200 | −16.21 | 55.80 | 4.1779 | 2.7789 | 0.3823 |
| 250 | −35.61 | 67.95 | 4.8068 | 2.8531 | 0.3925 |
| 300 | −57.48 | 80.34 | 5.3311 | 2.8958 | 0.3984 |
| 350 | −81.44 | 92.88 | 5.7796 | 2.9225 | 0.4021 |
| 400 | −107.20 | 105.51 | 6.1711 | 2.9401 | 0.4045 |
| 450 | −134.55 | 118.21 | 6.5181 | 2.9524 | 0.4062 |
| 500 | −163.32 | 130.95 | 6.8297 | 2.9613 | 0.4074 |
| 600 | −224.57 | 156.52 | 7.3707 | 2.9730 | 0.4090 |
| 700 | −290.12 | 182.17 | 7.8296 | 2.9801 | 0.4100 |
| 800 | −359.34 | 207.88 | 8.2278 | 2.9847 | 0.4106 |
| 900 | −431.79 | 233.61 | 8.5796 | 2.9879 | 0.4111 |
| 1000 | −507.10 | 259.37 | 8.8945 | 2.9902 | 0.4114 |

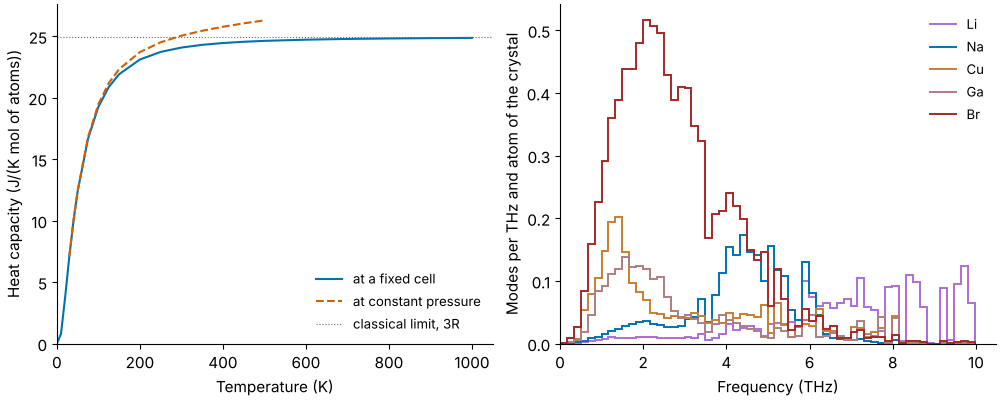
The lattice's heat capacity in F1-3 (left), and the density of the phonons from which it comes, divided among the elements by their shares of each mode's kinetic energy (right). The curve at constant pressure ends before the strain from warming passes 1.7% in the mean or 3% in one direction.

#### Stiffness

The cell was strained by ±0.6% in each of the six Voigt directions, with shears as engineering strains, and its atoms were relaxed each time. x, y and z are the Cartesian axes in which the conventional cell's unit vectors are a = (1.000, 0.000, 0.000), b = (−0.382, 0.924, 0.000), c = (−0.107, −0.462, 0.880). Stresses are in GPa, and positive in tension.

| Strain | xx | yy | zz | yz | xz | xy | Energy (meV/atom) | Largest shift (Å) |
| --- | --- | --- | --- | --- | --- | --- | --- | --- |
| +xx | 0.190 | 0.101 | 0.073 | 0.006 | −0.003 | 0.010 | 0.089 | 0.047 |
| −xx | −0.202 | −0.107 | −0.077 | −0.005 | 0.004 | −0.013 | 0.093 | 0.046 |
| +yy | 0.101 | 0.194 | 0.077 | 0.004 | −0.003 | 0.011 | 0.093 | 0.032 |
| −yy | −0.106 | −0.202 | −0.080 | −0.005 | 0.005 | −0.012 | 0.095 | 0.029 |
| +zz | 0.072 | 0.076 | 0.175 | −0.003 | −0.002 | 0.009 | 0.084 | 0.030 |
| −zz | −0.076 | −0.080 | −0.189 | 0.004 | 0.000 | −0.008 | 0.089 | 0.028 |
| +yz | 0.006 | 0.005 | −0.004 | 0.060 | 0.001 | −0.009 | 0.030 | 0.013 |
| −yz | −0.006 | −0.005 | 0.003 | −0.060 | 0.000 | 0.009 | 0.030 | 0.013 |
| +xz | −0.004 | −0.005 | −0.002 | 0.000 | 0.055 | 0.004 | 0.027 | 0.019 |
| −xz | 0.003 | 0.004 | 0.000 | 0.000 | −0.056 | −0.004 | 0.028 | 0.018 |
| +xy | 0.010 | 0.011 | 0.008 | −0.009 | 0.004 | 0.075 | 0.037 | 0.019 |
| −xy | −0.013 | −0.012 | −0.009 | 0.009 | −0.004 | −0.075 | 0.035 | 0.019 |

Each column of the stiffness is the difference between two such stresses over 0.012. So C₁₁ = (0.190 − (−0.202))/0.012 = 32.6 GPa. Making the matrix symmetric and giving it the relaxed structure's symmetry changes no entry by more than 0.1 GPa.

| C (GPa) | xx | yy | zz | yz | xz | xy |
| --- | --- | --- | --- | --- | --- | --- |
| xx | 32.6 | 17.3 | 12.5 | 1.0 | −0.6 | 2.0 |
| yy | 17.3 | 33.0 | 13.0 | 0.8 | −0.7 | 1.9 |
| zz | 12.5 | 13.0 | 30.3 | −0.6 | −0.2 | 1.4 |
| yz | 1.0 | 0.8 | −0.6 | 10.0 | 0.1 | −1.5 |
| xz | −0.6 | −0.7 | −0.2 | 0.1 | 9.2 | 0.7 |
| xy | 2.0 | 1.9 | 1.4 | −1.5 | 0.7 | 12.5 |

Its least eigenvalue is 8.7 GPa, so it resists every strain. Its inverse is the compliance S, and one over the sum of S's upper left nine entries is the static bulk modulus under even pressure, 19.7 GPa.

#### Grüneisen parameters

The force constants were calculated again in each of the twelve strained cells. A mode with eigenvector e and angular frequency ω then has γᵢ = −⟨e|∂D/∂εᵢ|e⟩/(2ω²) = −∂ln ω/∂εᵢ, where D is the dynamical matrix, and its volume parameter is the mean of γ along x, y and z. The optical modes at Γ are these. Modes within 0.005 THz share their mean. No separate long-range electric term is added to the phonons, so the splitting of longitudinal from transverse optical modes is missing at Γ and rough near it.

| Mode | THz | Mostly | γ xx | γ yy | γ zz | γ volume |
| --- | --- | --- | --- | --- | --- | --- |
| 4 | 0.68 | Cu 67% | 8.44 | 6.24 | 3.90 | 6.19 |
| 5 | 0.81 | Br 64% | 2.40 | 4.80 | 5.20 | 4.13 |
| 6 | 0.84 | Br 35% | 0.33 | 1.05 | 1.33 | 0.90 |
| 7 | 0.90 | Br 56% | 1.60 | 1.10 | 2.37 | 1.69 |
| 8 | 0.95 | Br 44% | −0.92 | 6.44 | 2.09 | 2.54 |
| 9 | 0.99 | Br 52% | 1.47 | 0.72 | 2.17 | 1.46 |
| 10 | 1.02 | Br 45% | 1.45 | 0.27 | 1.23 | 0.98 |
| 11 | 1.05 | Br 55% | 2.61 | 0.88 | 1.84 | 1.78 |
| 12 | 1.12 | Br 44% | 1.75 | 1.08 | 1.69 | 1.51 |
| 13 | 1.12 | Br 60% | 1.75 | 1.08 | 1.69 | 1.51 |
| 14 | 1.13 | Br 44% | 2.48 | 0.42 | 2.05 | 1.65 |
| 15 | 1.16 | Br 46% | 0.84 | 0.92 | 1.09 | 0.95 |
| 16 | 1.18 | Br 60% | 2.18 | 1.19 | 1.70 | 1.69 |
| 17 | 1.19 | Br 48% | 0.47 | 1.42 | 2.12 | 1.34 |
| 18 | 1.24 | Br 58% | 1.28 | 0.91 | 0.98 | 1.06 |
| 19 | 1.27 | Br 59% | 1.16 | 1.58 | 1.80 | 1.51 |
| 20 | 1.29 | Cu 41% | 0.99 | 1.43 | 1.18 | 1.20 |
| 21 | 1.29 | Br 52% | 0.99 | 1.43 | 1.18 | 1.20 |
| 22 | 1.32 | Br 55% | 1.58 | 1.40 | 2.81 | 1.93 |
| 23 | 1.34 | Br 54% | 1.20 | 0.65 | 1.54 | 1.13 |
| 24 | 1.38 | Br 61% | 1.13 | 1.68 | 1.98 | 1.60 |
| 25 | 1.40 | Cu 40% | 0.78 | 1.71 | 1.22 | 1.24 |
| 26 | 1.42 | Br 49% | 1.71 | 0.92 | 1.20 | 1.28 |
| 27 | 1.43 | Br 45% | 1.64 | 2.10 | 2.54 | 2.09 |
| 28 | 1.43 | Br 50% | 1.03 | 1.06 | 1.29 | 1.13 |
| 29 | 1.48 | Br 64% | 1.49 | 0.99 | 1.04 | 1.18 |
| 30 | 1.50 | Br 54% | 0.55 | 1.84 | 1.49 | 1.29 |
| 31 | 1.52 | Br 66% | 1.03 | 1.51 | 1.90 | 1.48 |
| 32 | 1.54 | Br 64% | 1.45 | 1.52 | 2.68 | 1.89 |
| 33 | 1.55 | Br 53% | 1.07 | 1.09 | 1.19 | 1.12 |
| 34 | 1.59 | Br 54% | 1.15 | 1.39 | 1.26 | 1.27 |
| 35 | 1.61 | Br 56% | 1.69 | 1.37 | 1.03 | 1.36 |
| 36 | 1.62 | Br 66% | 1.66 | 1.69 | 1.71 | 1.69 |
| 37 | 1.66 | Br 62% | 1.12 | 1.33 | 1.35 | 1.27 |
| 38 | 1.69 | Br 66% | 1.01 | 0.90 | 2.04 | 1.32 |
| 39 | 1.71 | Br 63% | 1.84 | 1.69 | 1.91 | 1.81 |
| 40 | 1.71 | Br 64% | 1.21 | 1.50 | 1.75 | 1.48 |
| 41 | 1.75 | Br 65% | 1.17 | 1.32 | 1.71 | 1.40 |
| 42 | 1.78 | Br 59% | 1.65 | 1.75 | 1.12 | 1.51 |
| 43 | 1.81 | Br 67% | 1.45 | 1.56 | 0.78 | 1.26 |
| 44 | 1.83 | Br 63% | 0.83 | 1.74 | 1.42 | 1.33 |
| 45 | 1.86 | Br 58% | 1.23 | 1.10 | 1.29 | 1.21 |
| 46 | 1.87 | Br 71% | 1.09 | 0.96 | 1.84 | 1.30 |
| 47 | 1.90 | Br 59% | 1.29 | 1.24 | 0.42 | 0.98 |
| 48 | 1.92 | Br 65% | 1.01 | 1.20 | 1.15 | 1.12 |
| 49 | 1.94 | Br 65% | 1.82 | 0.93 | 1.42 | 1.39 |
| 50 | 1.97 | Br 67% | 1.50 | 1.01 | 1.46 | 1.32 |
| 51 | 1.98 | Br 62% | 1.25 | 1.82 | 1.03 | 1.37 |
| 52 | 2.01 | Br 71% | 1.02 | 0.95 | 0.94 | 0.97 |
| 53 | 2.03 | Br 68% | 1.47 | 0.93 | 1.27 | 1.22 |
| 54 | 2.07 | Br 67% | 1.23 | 1.36 | 1.61 | 1.40 |
| 55 | 2.07 | Br 64% | 1.23 | 1.36 | 1.61 | 1.40 |
| 56 | 2.09 | Br 70% | 1.10 | 0.85 | 1.86 | 1.27 |
| 57 | 2.11 | Br 70% | 1.45 | 1.10 | 1.34 | 1.30 |
| 58 | 2.15 | Br 74% | 1.41 | 1.22 | 1.35 | 1.33 |
| 59 | 2.15 | Br 71% | 1.14 | 0.97 | 1.57 | 1.23 |
| 60 | 2.18 | Br 64% | 1.85 | 1.91 | 1.89 | 1.88 |
| 61 | 2.19 | Br 71% | 1.18 | 1.17 | 1.33 | 1.22 |
| 62 | 2.22 | Br 69% | 1.44 | 1.56 | 1.65 | 1.55 |
| 63 | 2.22 | Br 74% | 1.59 | 1.51 | 1.01 | 1.37 |
| 64 | 2.26 | Br 79% | 1.47 | 1.07 | 0.88 | 1.14 |
| 65 | 2.28 | Br 71% | 1.65 | 1.52 | 1.13 | 1.43 |
| 66 | 2.30 | Br 68% | 1.75 | 1.29 | 2.20 | 1.75 |
| 67 | 2.31 | Br 70% | 1.51 | 1.33 | 2.00 | 1.61 |
| 68 | 2.38 | Br 73% | 1.30 | 1.06 | 1.29 | 1.22 |
| 69 | 2.40 | Br 65% | 1.31 | 1.11 | 1.08 | 1.17 |
| 70 | 2.41 | Br 74% | 1.23 | 1.26 | 1.32 | 1.27 |
| 71 | 2.42 | Br 71% | 1.30 | 0.92 | 0.82 | 1.01 |
| 72 | 2.45 | Br 79% | 1.27 | 0.98 | 1.36 | 1.20 |
| 73 | 2.46 | Br 77% | 1.50 | 1.30 | 1.03 | 1.28 |
| 74 | 2.51 | Br 80% | 1.23 | 1.01 | 1.47 | 1.24 |
| 75 | 2.54 | Br 75% | 1.13 | 1.14 | 1.15 | 1.14 |
| 76 | 2.57 | Br 65% | 1.48 | 1.53 | 1.08 | 1.36 |
| 77 | 2.62 | Br 75% | 1.09 | 1.43 | 1.34 | 1.29 |
| 78 | 2.63 | Br 80% | 1.29 | 1.27 | 1.44 | 1.33 |
| 79 | 2.69 | Br 70% | 0.81 | 0.94 | 1.29 | 1.01 |
| 80 | 2.72 | Br 75% | 1.51 | 1.37 | 1.18 | 1.35 |
| 81 | 2.75 | Br 76% | 1.02 | 1.08 | 0.77 | 0.96 |
| 82 | 2.76 | Br 77% | 1.35 | 1.41 | 1.65 | 1.47 |
| 83 | 2.80 | Br 73% | 1.41 | 1.11 | 0.69 | 1.07 |
| 84 | 2.83 | Br 76% | 1.57 | 1.35 | 0.95 | 1.29 |
| 85 | 2.89 | Br 77% | 1.17 | 1.27 | 0.61 | 1.02 |
| 86 | 2.89 | Br 80% | 1.13 | 1.02 | 1.10 | 1.08 |
| 87 | 2.91 | Br 75% | 1.41 | 1.44 | 1.21 | 1.35 |
| 88 | 2.94 | Br 76% | 1.34 | 1.40 | 0.82 | 1.19 |
| 89 | 2.97 | Br 76% | 1.47 | 1.40 | 1.29 | 1.39 |
| 90 | 3.00 | Br 79% | 1.33 | 1.58 | 1.24 | 1.38 |
| 91 | 3.04 | Br 77% | 1.17 | 1.56 | 0.90 | 1.21 |
| 92 | 3.06 | Br 77% | 1.33 | 1.56 | 1.22 | 1.37 |
| 93 | 3.09 | Br 74% | 1.30 | 0.54 | 0.31 | 0.71 |
| 94 | 3.15 | Br 69% | 1.63 | 1.40 | 1.10 | 1.38 |
| 95 | 3.16 | Br 73% | 1.19 | 1.32 | 1.09 | 1.20 |
| 96 | 3.17 | Br 66% | 1.04 | 1.40 | 0.87 | 1.11 |
| 97 | 3.19 | Br 73% | 1.34 | 1.30 | 1.76 | 1.47 |
| 98 | 3.22 | Br 82% | 1.13 | 0.95 | 0.86 | 0.98 |
| 99 | 3.27 | Br 67% | 1.32 | 1.12 | 0.34 | 0.93 |
| 100 | 3.30 | Br 79% | 0.94 | 0.49 | 0.70 | 0.71 |
| 101 | 3.32 | Br 65% | 2.16 | 1.91 | 1.37 | 1.81 |
| 102 | 3.39 | Br 72% | 1.87 | 1.90 | 1.02 | 1.60 |
| 103 | 3.42 | Br 65% | 1.81 | 1.89 | 1.08 | 1.59 |
| 104 | 3.47 | Br 51% | 1.20 | 1.38 | 0.34 | 0.97 |
| 105 | 3.52 | Br 76% | 1.23 | 1.23 | 1.22 | 1.22 |
| 106 | 3.60 | Br 59% | 1.94 | 2.13 | 1.13 | 1.73 |
| 107 | 3.63 | Br 61% | 1.50 | 1.35 | 0.92 | 1.26 |
| 108 | 3.69 | Br 59% | 1.07 | 1.22 | 0.34 | 0.88 |
| 109 | 3.76 | Br 61% | 1.41 | 0.82 | 1.12 | 1.12 |
| 110 | 3.79 | Br 53% | 1.69 | 0.48 | 0.90 | 1.02 |
| 111 | 3.82 | Br 60% | 1.16 | 2.26 | 0.61 | 1.34 |
| 112 | 3.85 | Br 52% | 0.71 | 1.09 | 0.79 | 0.86 |
| 113 | 3.91 | Br 47% | 1.23 | 1.01 | 2.07 | 1.44 |
| 114 | 3.94 | Br 45% | 0.02 | 1.45 | 1.23 | 0.90 |
| 115 | 3.98 | Na 43% | 0.93 | 1.54 | 1.54 | 1.34 |
| 116 | 4.05 | Na 43% | 1.44 | 0.64 | 2.61 | 1.56 |
| 117 | 4.06 | Br 53% | 0.52 | 0.95 | 0.81 | 0.76 |
| 118 | 4.07 | Br 48% | 0.97 | 1.04 | 0.63 | 0.88 |
| 119 | 4.14 | Na 53% | 1.09 | 2.02 | 1.49 | 1.53 |
| 120 | 4.16 | Br 51% | 0.42 | 1.26 | 0.69 | 0.79 |
| 121 | 4.18 | Br 52% | 1.25 | 1.64 | 0.55 | 1.15 |
| 122 | 4.21 | Br 55% | 1.01 | 1.58 | 0.85 | 1.15 |
| 123 | 4.23 | Br 59% | 1.48 | 1.30 | 1.28 | 1.35 |
| 124 | 4.28 | Br 54% | 1.43 | 1.15 | 0.92 | 1.17 |
| 125 | 4.33 | Br 41% | 0.96 | 1.23 | 1.11 | 1.10 |
| 126 | 4.36 | Na 42% | 1.96 | 1.40 | 1.55 | 1.63 |
| 127 | 4.39 | Br 49% | 1.87 | 1.09 | 1.29 | 1.42 |
| 128 | 4.43 | Na 44% | 2.89 | 1.42 | 1.33 | 1.88 |
| 129 | 4.47 | Na 53% | 1.26 | 1.60 | 0.71 | 1.19 |
| 130 | 4.51 | Br 39% | 1.58 | 1.24 | 1.29 | 1.37 |
| 131 | 4.57 | Na 39% | 1.82 | 1.69 | 0.54 | 1.35 |
| 132 | 4.61 | Br 39% | 0.79 | 0.88 | 0.80 | 0.82 |
| 133 | 4.64 | Br 43% | 0.98 | 1.41 | 0.77 | 1.05 |
| 134 | 4.67 | Na 40% | 1.68 | 1.12 | 0.96 | 1.25 |
| 135 | 4.75 | Na 44% | 1.07 | 1.40 | 1.60 | 1.35 |
| 136 | 4.77 | Br 46% | 1.33 | 1.52 | 0.78 | 1.21 |
| 137 | 4.82 | Br 53% | 0.81 | 1.02 | 0.85 | 0.89 |
| 138 | 4.84 | Br 46% | 0.97 | 1.44 | 1.09 | 1.17 |
| 139 | 4.87 | Br 50% | 1.21 | 0.91 | 1.15 | 1.09 |
| 140 | 4.95 | Na 67% | 1.41 | 1.40 | 1.90 | 1.57 |
| 141 | 5.00 | Na 64% | 1.65 | 1.51 | 2.20 | 1.78 |
| 142 | 5.07 | Na 63% | 1.84 | 1.41 | 1.12 | 1.46 |
| 143 | 5.15 | Na 40% | 1.09 | 2.03 | 0.55 | 1.22 |
| 144 | 5.20 | Na 39% | 1.11 | 1.34 | 0.16 | 0.87 |
| 145 | 5.23 | Na 35% | 0.89 | 1.09 | 0.38 | 0.79 |
| 146 | 5.28 | Br 35% | 0.79 | 1.28 | 0.77 | 0.95 |
| 147 | 5.34 | Br 42% | 1.01 | 1.22 | 0.68 | 0.97 |
| 148 | 5.41 | Na 51% | 1.59 | 1.08 | 0.67 | 1.11 |
| 149 | 5.45 | Na 51% | 0.28 | 1.64 | 0.71 | 0.88 |
| 150 | 5.60 | Li 34% | 1.11 | 1.13 | −0.03 | 0.74 |
| 151 | 5.75 | Na 26% | 0.72 | 0.76 | 0.49 | 0.65 |
| 152 | 5.86 | Na 59% | 1.32 | 1.78 | 1.52 | 1.54 |
| 153 | 5.89 | Na 42% | 0.42 | 1.10 | 2.00 | 1.17 |
| 154 | 5.91 | Li 23% | 1.14 | 0.76 | 1.29 | 1.06 |
| 155 | 5.93 | Li 57% | 1.24 | 1.73 | 1.91 | 1.63 |
| 156 | 6.04 | Na 36% | 0.51 | 0.80 | 2.18 | 1.16 |
| 157 | 6.06 | Li 29% | 0.97 | 1.14 | 1.08 | 1.06 |
| 158 | 6.17 | Na 40% | 0.43 | 0.59 | 2.00 | 1.01 |
| 159 | 6.23 | Cu 36% | 0.93 | 1.35 | 1.95 | 1.41 |
| 160 | 6.34 | Li 34% | 1.54 | 1.52 | 1.37 | 1.48 |
| 161 | 6.48 | Li 52% | 0.82 | 1.47 | 1.09 | 1.13 |
| 162 | 6.52 | Li 44% | 0.64 | 1.52 | 1.06 | 1.08 |
| 163 | 6.69 | Li 55% | −0.23 | 1.22 | 0.59 | 0.52 |
| 164 | 6.83 | Li 76% | 0.67 | 1.07 | −0.08 | 0.55 |
| 165 | 7.04 | Li 54% | 0.28 | 0.45 | −0.52 | 0.07 |
| 166 | 7.14 | Li 61% | 1.18 | 0.84 | −0.04 | 0.66 |
| 167 | 7.26 | Li 76% | 2.12 | 0.73 | 0.37 | 1.07 |
| 168 | 7.30 | Li 39% | 0.75 | 0.62 | 0.59 | 0.65 |
| 169 | 7.50 | Li 58% | 0.15 | 0.07 | −0.37 | −0.05 |
| 170 | 7.65 | Ga 52% | 0.58 | 0.61 | 1.02 | 0.74 |
| 171 | 7.88 | Li 91% | −0.77 | 1.29 | 2.96 | 1.16 |
| 172 | 7.99 | Li 88% | 0.58 | 0.07 | −0.96 | −0.11 |
| 173 | 8.11 | Cu 45% | 0.83 | 0.45 | 0.83 | 0.70 |
| 174 | 8.28 | Li 86% | 1.71 | 1.44 | 1.10 | 1.42 |
| 175 | 8.47 | Li 90% | 2.21 | 1.26 | 0.76 | 1.41 |
| 176 | 8.52 | Li 92% | 2.50 | 0.67 | 0.36 | 1.18 |
| 177 | 9.22 | Li 94% | −0.21 | 1.64 | 1.38 | 0.94 |
| 178 | 9.53 | Li 94% | 1.15 | 2.03 | 1.67 | 1.62 |
| 179 | 9.68 | Li 95% | 0.36 | 1.22 | 1.29 | 0.96 |
| 180 | 9.86 | Li 95% | 0.78 | 2.14 | 1.07 | 1.33 |

Over the whole mesh, with the branches numbered by frequency at each wave vector:

| Branch | Range (THz) | Mean γ | Its standard deviation | Heat capacity at 300 K (k) | Mostly |
| --- | --- | --- | --- | --- | --- |
| 1 | 0.11 to 0.62 | 2.79 | 1.12 | 0.999 | Br 54% |
| 2 | 0.14 to 0.72 | 2.74 | 1.04 | 0.999 | Br 58% |
| 3 | 0.24 to 0.76 | 3.22 | 1.25 | 0.999 | Br 51% |
| 4 | 0.67 to 0.79 | 2.68 | 1.11 | 0.999 | Br 53% |
| 5 | 0.72 to 0.85 | 2.22 | 0.58 | 0.999 | Br 54% |
| 6 | 0.80 to 0.88 | 1.86 | 0.65 | 0.998 | Br 53% |
| 7 | 0.85 to 0.93 | 1.84 | 0.45 | 0.998 | Br 52% |
| 8 | 0.88 to 0.96 | 1.91 | 0.47 | 0.998 | Br 53% |
| 9 | 0.93 to 1.00 | 1.97 | 0.49 | 0.998 | Br 53% |
| 10 | 0.96 to 1.05 | 1.78 | 0.41 | 0.998 | Br 53% |
| 11 | 1.01 to 1.07 | 1.81 | 0.40 | 0.998 | Br 54% |
| 12 | 1.04 to 1.11 | 1.59 | 0.44 | 0.998 | Br 53% |
| 13 | 1.06 to 1.13 | 1.55 | 0.32 | 0.997 | Br 53% |
| 14 | 1.09 to 1.16 | 1.51 | 0.28 | 0.997 | Br 52% |
| 15 | 1.11 to 1.18 | 1.42 | 0.31 | 0.997 | Br 51% |
| 16 | 1.14 to 1.20 | 1.46 | 0.28 | 0.997 | Br 52% |
| 17 | 1.17 to 1.23 | 1.46 | 0.24 | 0.997 | Br 52% |
| 18 | 1.19 to 1.25 | 1.48 | 0.25 | 0.997 | Br 52% |
| 19 | 1.22 to 1.28 | 1.40 | 0.28 | 0.997 | Br 52% |
| 20 | 1.25 to 1.30 | 1.46 | 0.32 | 0.997 | Br 51% |
| 21 | 1.27 to 1.32 | 1.48 | 0.29 | 0.996 | Br 52% |
| 22 | 1.29 to 1.34 | 1.37 | 0.31 | 0.996 | Br 51% |
| 23 | 1.31 to 1.37 | 1.35 | 0.25 | 0.996 | Br 51% |
| 24 | 1.33 to 1.39 | 1.42 | 0.26 | 0.996 | Br 52% |
| 25 | 1.35 to 1.41 | 1.37 | 0.24 | 0.996 | Br 52% |
| 26 | 1.39 to 1.44 | 1.37 | 0.24 | 0.996 | Br 52% |
| 27 | 1.40 to 1.46 | 1.31 | 0.24 | 0.996 | Br 51% |
| 28 | 1.42 to 1.48 | 1.33 | 0.22 | 0.996 | Br 54% |
| 29 | 1.45 to 1.50 | 1.41 | 0.26 | 0.995 | Br 54% |
| 30 | 1.48 to 1.52 | 1.40 | 0.22 | 0.995 | Br 55% |
| 31 | 1.50 to 1.54 | 1.45 | 0.21 | 0.995 | Br 57% |
| 32 | 1.52 to 1.56 | 1.46 | 0.24 | 0.995 | Br 57% |
| 33 | 1.53 to 1.59 | 1.43 | 0.26 | 0.995 | Br 56% |
| 34 | 1.56 to 1.61 | 1.42 | 0.26 | 0.995 | Br 57% |
| 35 | 1.58 to 1.63 | 1.36 | 0.18 | 0.995 | Br 59% |
| 36 | 1.60 to 1.66 | 1.42 | 0.19 | 0.994 | Br 59% |
| 37 | 1.63 to 1.68 | 1.38 | 0.20 | 0.994 | Br 60% |
| 38 | 1.65 to 1.69 | 1.34 | 0.24 | 0.994 | Br 60% |
| 39 | 1.68 to 1.72 | 1.28 | 0.20 | 0.994 | Br 61% |
| 40 | 1.70 to 1.75 | 1.28 | 0.19 | 0.994 | Br 63% |
| 41 | 1.73 to 1.77 | 1.32 | 0.19 | 0.994 | Br 63% |
| 42 | 1.74 to 1.79 | 1.31 | 0.18 | 0.993 | Br 64% |
| 43 | 1.77 to 1.82 | 1.34 | 0.19 | 0.993 | Br 64% |
| 44 | 1.79 to 1.85 | 1.35 | 0.18 | 0.993 | Br 64% |
| 45 | 1.82 to 1.87 | 1.30 | 0.15 | 0.993 | Br 66% |
| 46 | 1.85 to 1.90 | 1.28 | 0.12 | 0.993 | Br 66% |
| 47 | 1.87 to 1.92 | 1.28 | 0.16 | 0.992 | Br 66% |
| 48 | 1.90 to 1.95 | 1.30 | 0.19 | 0.992 | Br 65% |
| 49 | 1.92 to 1.96 | 1.27 | 0.16 | 0.992 | Br 65% |
| 50 | 1.94 to 1.98 | 1.30 | 0.18 | 0.992 | Br 66% |
| 51 | 1.96 to 2.01 | 1.34 | 0.15 | 0.992 | Br 66% |
| 52 | 1.98 to 2.03 | 1.32 | 0.14 | 0.991 | Br 66% |
| 53 | 2.00 to 2.05 | 1.35 | 0.12 | 0.991 | Br 67% |
| 54 | 2.03 to 2.08 | 1.33 | 0.13 | 0.991 | Br 68% |
| 55 | 2.04 to 2.10 | 1.34 | 0.13 | 0.991 | Br 68% |
| 56 | 2.08 to 2.12 | 1.30 | 0.12 | 0.991 | Br 69% |
| 57 | 2.10 to 2.13 | 1.33 | 0.14 | 0.991 | Br 70% |
| 58 | 2.12 to 2.16 | 1.29 | 0.13 | 0.990 | Br 70% |
| 59 | 2.13 to 2.18 | 1.31 | 0.13 | 0.990 | Br 71% |
| 60 | 2.15 to 2.20 | 1.36 | 0.12 | 0.990 | Br 73% |
| 61 | 2.19 to 2.22 | 1.37 | 0.13 | 0.990 | Br 73% |
| 62 | 2.21 to 2.25 | 1.34 | 0.14 | 0.989 | Br 73% |
| 63 | 2.23 to 2.27 | 1.35 | 0.14 | 0.989 | Br 72% |
| 64 | 2.25 to 2.30 | 1.33 | 0.13 | 0.989 | Br 72% |
| 65 | 2.28 to 2.34 | 1.32 | 0.14 | 0.989 | Br 73% |
| 66 | 2.30 to 2.36 | 1.38 | 0.20 | 0.989 | Br 72% |
| 67 | 2.32 to 2.37 | 1.37 | 0.20 | 0.988 | Br 71% |
| 68 | 2.34 to 2.40 | 1.27 | 0.19 | 0.988 | Br 72% |
| 69 | 2.37 to 2.42 | 1.23 | 0.18 | 0.988 | Br 71% |
| 70 | 2.39 to 2.44 | 1.24 | 0.17 | 0.988 | Br 72% |
| 71 | 2.42 to 2.46 | 1.24 | 0.16 | 0.987 | Br 72% |
| 72 | 2.44 to 2.49 | 1.22 | 0.14 | 0.987 | Br 74% |
| 73 | 2.46 to 2.52 | 1.20 | 0.14 | 0.987 | Br 73% |
| 74 | 2.49 to 2.54 | 1.22 | 0.13 | 0.987 | Br 72% |
| 75 | 2.52 to 2.57 | 1.19 | 0.12 | 0.986 | Br 74% |
| 76 | 2.56 to 2.61 | 1.16 | 0.14 | 0.986 | Br 74% |
| 77 | 2.59 to 2.62 | 1.20 | 0.17 | 0.986 | Br 75% |
| 78 | 2.61 to 2.67 | 1.18 | 0.14 | 0.985 | Br 75% |
| 79 | 2.63 to 2.69 | 1.19 | 0.13 | 0.985 | Br 75% |
| 80 | 2.66 to 2.73 | 1.18 | 0.16 | 0.985 | Br 75% |
| 81 | 2.70 to 2.76 | 1.26 | 0.20 | 0.984 | Br 75% |
| 82 | 2.73 to 2.79 | 1.23 | 0.18 | 0.984 | Br 74% |
| 83 | 2.76 to 2.81 | 1.29 | 0.17 | 0.984 | Br 74% |
| 84 | 2.80 to 2.85 | 1.20 | 0.14 | 0.983 | Br 76% |
| 85 | 2.83 to 2.88 | 1.18 | 0.13 | 0.983 | Br 77% |
| 86 | 2.85 to 2.91 | 1.20 | 0.12 | 0.982 | Br 77% |
| 87 | 2.88 to 2.96 | 1.21 | 0.15 | 0.982 | Br 78% |
| 88 | 2.93 to 2.98 | 1.32 | 0.12 | 0.982 | Br 78% |
| 89 | 2.96 to 3.01 | 1.33 | 0.13 | 0.981 | Br 76% |
| 90 | 2.98 to 3.04 | 1.34 | 0.12 | 0.981 | Br 76% |
| 91 | 3.01 to 3.07 | 1.30 | 0.14 | 0.981 | Br 75% |
| 92 | 3.04 to 3.10 | 1.30 | 0.12 | 0.980 | Br 77% |
| 93 | 3.07 to 3.13 | 1.20 | 0.17 | 0.980 | Br 74% |
| 94 | 3.12 to 3.16 | 1.18 | 0.13 | 0.979 | Br 74% |
| 95 | 3.14 to 3.21 | 1.27 | 0.14 | 0.979 | Br 73% |
| 96 | 3.16 to 3.23 | 1.32 | 0.20 | 0.978 | Br 70% |
| 97 | 3.20 to 3.27 | 1.09 | 0.20 | 0.978 | Br 71% |
| 98 | 3.23 to 3.29 | 1.11 | 0.20 | 0.978 | Br 71% |
| 99 | 3.27 to 3.34 | 1.01 | 0.12 | 0.977 | Br 71% |
| 100 | 3.31 to 3.36 | 1.22 | 0.24 | 0.977 | Br 68% |
| 101 | 3.34 to 3.40 | 1.32 | 0.27 | 0.976 | Br 66% |
| 102 | 3.37 to 3.44 | 1.21 | 0.20 | 0.976 | Br 70% |
| 103 | 3.40 to 3.47 | 1.13 | 0.26 | 0.975 | Br 69% |
| 104 | 3.46 to 3.50 | 1.28 | 0.14 | 0.975 | Br 59% |
| 105 | 3.51 to 3.58 | 1.24 | 0.13 | 0.974 | Br 70% |
| 106 | 3.55 to 3.61 | 1.36 | 0.10 | 0.973 | Br 64% |
| 107 | 3.62 to 3.69 | 1.68 | 0.27 | 0.972 | Br 59% |
| 108 | 3.69 to 3.73 | 1.25 | 0.21 | 0.971 | Br 58% |
| 109 | 3.72 to 3.78 | 0.97 | 0.24 | 0.971 | Br 61% |
| 110 | 3.76 to 3.83 | 1.11 | 0.20 | 0.970 | Br 51% |
| 111 | 3.82 to 3.85 | 1.09 | 0.17 | 0.969 | Br 55% |
| 112 | 3.84 to 3.90 | 1.15 | 0.21 | 0.969 | Br 50% |
| 113 | 3.89 to 3.95 | 1.06 | 0.21 | 0.968 | Br 51% |
| 114 | 3.93 to 3.98 | 1.20 | 0.15 | 0.967 | Br 48% |
| 115 | 3.98 to 4.02 | 1.15 | 0.25 | 0.967 | Br 47% |
| 116 | 4.01 to 4.06 | 1.10 | 0.34 | 0.966 | Br 44% |
| 117 | 4.03 to 4.09 | 1.10 | 0.23 | 0.965 | Br 49% |
| 118 | 4.08 to 4.12 | 1.09 | 0.27 | 0.965 | Br 50% |
| 119 | 4.10 to 4.16 | 1.23 | 0.15 | 0.964 | Br 48% |
| 120 | 4.14 to 4.19 | 1.27 | 0.17 | 0.964 | Br 42% |
| 121 | 4.18 to 4.22 | 1.31 | 0.16 | 0.963 | Br 45% |
| 122 | 4.20 to 4.26 | 1.17 | 0.17 | 0.963 | Br 49% |
| 123 | 4.24 to 4.30 | 1.13 | 0.15 | 0.962 | Br 53% |
| 124 | 4.28 to 4.33 | 1.20 | 0.12 | 0.961 | Br 47% |
| 125 | 4.31 to 4.38 | 1.23 | 0.16 | 0.961 | Br 46% |
| 126 | 4.36 to 4.40 | 1.32 | 0.15 | 0.960 | Br 44% |
| 127 | 4.38 to 4.43 | 1.36 | 0.21 | 0.960 | Br 42% |
| 128 | 4.41 to 4.47 | 1.60 | 0.23 | 0.959 | Na 44% |
| 129 | 4.45 to 4.52 | 1.34 | 0.24 | 0.958 | Br 40% |
| 130 | 4.50 to 4.57 | 1.32 | 0.17 | 0.957 | Na 40% |
| 131 | 4.54 to 4.60 | 1.30 | 0.22 | 0.957 | Na 38% |
| 132 | 4.58 to 4.65 | 1.12 | 0.20 | 0.956 | Br 40% |
| 133 | 4.62 to 4.69 | 1.22 | 0.18 | 0.955 | Na 38% |
| 134 | 4.66 to 4.75 | 1.16 | 0.15 | 0.954 | Br 39% |
| 135 | 4.71 to 4.78 | 1.28 | 0.17 | 0.953 | Na 43% |
| 136 | 4.76 to 4.80 | 1.30 | 0.19 | 0.953 | Na 44% |
| 137 | 4.81 to 4.85 | 0.95 | 0.12 | 0.952 | Br 53% |
| 138 | 4.84 to 4.89 | 0.90 | 0.11 | 0.951 | Br 55% |
| 139 | 4.87 to 4.94 | 1.28 | 0.10 | 0.950 | Br 37% |
| 140 | 4.95 to 5.02 | 1.52 | 0.22 | 0.949 | Na 61% |
| 141 | 4.99 to 5.05 | 1.62 | 0.19 | 0.948 | Na 62% |
| 142 | 5.06 to 5.11 | 1.35 | 0.31 | 0.947 | Na 58% |
| 143 | 5.13 to 5.21 | 0.92 | 0.14 | 0.945 | Br 35% |
| 144 | 5.19 to 5.25 | 1.02 | 0.12 | 0.944 | Br 37% |
| 145 | 5.24 to 5.30 | 0.89 | 0.17 | 0.943 | Na 38% |
| 146 | 5.27 to 5.34 | 0.88 | 0.16 | 0.942 | Br 33% |
| 147 | 5.33 to 5.38 | 0.98 | 0.10 | 0.941 | Br 36% |
| 148 | 5.40 to 5.49 | 1.14 | 0.08 | 0.939 | Na 50% |
| 149 | 5.43 to 5.55 | 1.17 | 0.12 | 0.938 | Na 56% |
| 150 | 5.60 to 5.70 | 0.80 | 0.10 | 0.935 | Li 35% |
| 151 | 5.74 to 5.79 | 0.73 | 0.07 | 0.932 | Na 30% |
| 152 | 5.83 to 5.88 | 1.33 | 0.10 | 0.930 | Na 49% |
| 153 | 5.88 to 5.93 | 1.26 | 0.20 | 0.929 | Na 37% |
| 154 | 5.92 to 5.98 | 1.22 | 0.16 | 0.928 | Li 31% |
| 155 | 5.94 to 6.01 | 1.06 | 0.16 | 0.927 | Li 32% |
| 156 | 6.00 to 6.10 | 1.07 | 0.21 | 0.925 | Li 33% |
| 157 | 6.07 to 6.15 | 1.19 | 0.17 | 0.924 | Na 35% |
| 158 | 6.14 to 6.23 | 1.19 | 0.12 | 0.922 | Na 45% |
| 159 | 6.21 to 6.31 | 1.40 | 0.09 | 0.920 | Cu 40% |
| 160 | 6.29 to 6.39 | 1.25 | 0.16 | 0.919 | Li 48% |
| 161 | 6.40 to 6.50 | 1.14 | 0.09 | 0.915 | Li 38% |
| 162 | 6.53 to 6.68 | 1.06 | 0.19 | 0.913 | Li 50% |
| 163 | 6.67 to 6.84 | 0.58 | 0.13 | 0.908 | Li 64% |
| 164 | 6.82 to 6.99 | 0.35 | 0.21 | 0.905 | Li 70% |
| 165 | 7.04 to 7.13 | 0.38 | 0.36 | 0.899 | Li 51% |
| 166 | 7.13 to 7.23 | 0.75 | 0.39 | 0.897 | Li 55% |
| 167 | 7.24 to 7.31 | 0.68 | 0.17 | 0.894 | Li 53% |
| 168 | 7.31 to 7.47 | 0.57 | 0.18 | 0.891 | Li 60% |
| 169 | 7.48 to 7.62 | 0.30 | 0.24 | 0.887 | Li 55% |
| 170 | 7.65 to 7.77 | 0.66 | 0.09 | 0.883 | Ga 43% |
| 171 | 7.88 to 8.00 | 0.98 | 0.08 | 0.877 | Li 90% |
| 172 | 7.98 to 8.12 | 0.11 | 0.16 | 0.873 | Li 80% |
| 173 | 8.11 to 8.16 | 0.65 | 0.09 | 0.870 | Cu 40% |
| 174 | 8.29 to 8.45 | 1.12 | 0.21 | 0.863 | Li 89% |
| 175 | 8.45 to 8.56 | 1.53 | 0.23 | 0.859 | Li 91% |
| 176 | 8.52 to 8.82 | 1.17 | 0.14 | 0.854 | Li 90% |
| 177 | 9.22 to 9.37 | 0.92 | 0.07 | 0.836 | Li 94% |
| 178 | 9.52 to 9.62 | 1.62 | 0.14 | 0.826 | Li 94% |
| 179 | 9.66 to 9.76 | 1.11 | 0.10 | 0.821 | Li 94% |
| 180 | 9.73 to 9.98 | 1.21 | 0.12 | 0.817 | Li 95% |

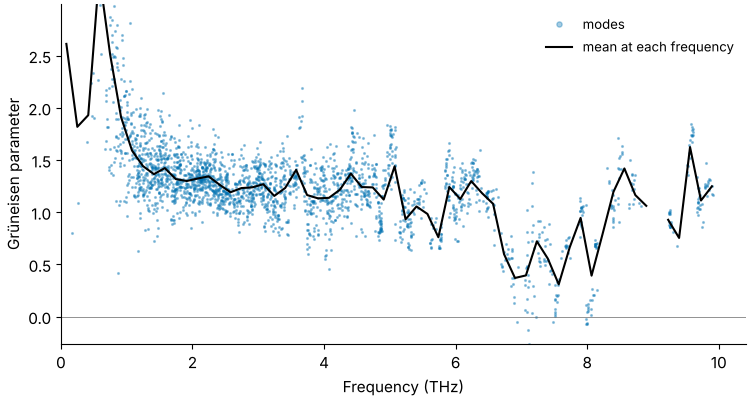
The volume Grüneisen parameters of 2,500 modes of F1-3 picked at random from the mesh, of which 19 lie outside the plot. A positive one softens as the crystal swells. Modes with a negative one hold 0.3% of the heat capacity at 300 K.

#### Expansion to first order

Warming at a fixed cell builds up a thermal pressure, positive in compression, whose slope with temperature is Σ c·γᵢ/V over the modes, where c is a mode's heat capacity. Letting the cell yield turns that into α = S·Σ c·γ/V. At 300 K, Cv = 2.8958 k per atom and V = 24.804 Å³ per atom, so Cv/V = 1.6119 MPa/K.

| Direction | γ, weighted by heat capacity | Thermal pressure's slope (MPa/K) | α (10⁻⁶/K) |
| --- | --- | --- | --- |
| xx | 1.273 | 2.052 | 29.92 |
| yy | 1.327 | 2.139 | 33.26 |
| zz | 1.257 | 2.027 | 39.86 |
| yz | −0.027 | −0.044 | −6.90 |
| xz | −0.074 | −0.119 | −7.94 |
| xy | 0.142 | 0.229 | 3.54 |

The first three add up to a volume coefficient of 103.0×10⁻⁶/K, and the shears are engineering strains. The tensor's principal values are 28.5, 31.8, 42.8×10⁻⁶/K. Zero-point motion alone swells the static cell by 0.81% in volume. The heat capacity at constant pressure adds T·V·α·C·α, which is 0.1161 k per atom at 300 K.

| T (K) | γ = αBV/Cv | α along a (10⁻⁶/K) | along b | along c | α volume | Volume over the static one (%) | Cp (J/(K mol of atoms)) |
| --- | --- | --- | --- | --- | --- | --- | --- |
| 30 | 1.497 | 10.05 | 9.23 | 17.23 | 36.12 | 0.850 | 7.104 |
| 40 | 1.432 | 13.98 | 13.01 | 22.36 | 48.58 | 0.892 | 10.000 |
| 50 | 1.392 | 17.16 | 16.22 | 26.23 | 58.59 | 0.946 | 12.428 |
| 75 | 1.335 | 22.41 | 21.93 | 32.50 | 75.64 | 1.116 | 16.790 |
| 100 | 1.305 | 25.27 | 25.34 | 35.99 | 85.50 | 1.319 | 19.476 |
| 125 | 1.288 | 26.93 | 27.42 | 38.08 | 91.47 | 1.540 | 21.185 |
| 150 | 1.278 | 27.95 | 28.76 | 39.40 | 95.27 | 1.774 | 22.324 |
| 200 | 1.267 | 29.06 | 30.29 | 40.88 | 99.57 | 2.262 | 23.706 |
| 250 | 1.261 | 29.61 | 31.07 | 41.64 | 101.78 | 2.766 | 24.507 |
| 300 | 1.258 | 29.93 | 31.53 | 42.07 | 103.05 | 3.279 | 25.043 |
| 350 | 1.256 | 30.12 | 31.81 | 42.34 | 103.83 | 3.796 | 25.442 |
| 400 | 1.255 | 30.24 | 32.00 | 42.52 | 104.36 | 4.317 | 25.766 |
| 450 | 1.254 | 30.33 | 32.13 | 42.64 | 104.72 | 4.839 | 26.044 |
| 500 | 1.253 | 30.39 | 32.22 | 42.73 | 104.98 | 5.364 | 26.292 |

Under 30 K the mesh is too coarse for the few modes that count. By 600 K the strain from warming has passed 1.7% in the mean or 3% in one direction, and a theory of first order gives no value.

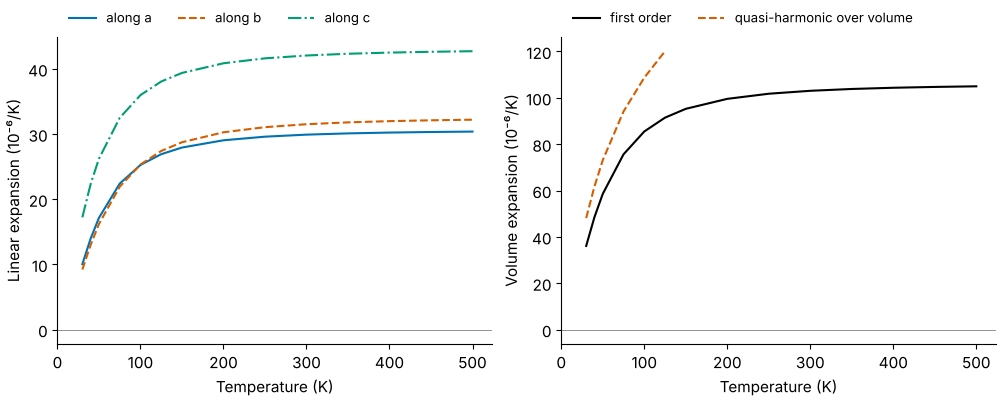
The coefficients of thermal expansion of F1-3, along the conventional cell's axes to first order (left) and of its volume (right). The first-order curves end before the strain from warming passes 1.7% in the mean or 3% in one direction. The quasi-harmonic curve ends where its least free energy leaves the volumes in the fit, or at 1,000 K.

#### The quasi-harmonic approximation over volume

At each of these volumes the cell's shape and the atoms were relaxed in the static potential, and the phonons were calculated again. Energies are in meV per atom, the static one being measured from the static minimum.

| Change (%) | Volume (Å³/atom) | Static energy | Static pressure (GPa) | Lowest mode (THz) | Mean (THz) | Phonons' free energy at 0 K | 300 K | 600 K | 900 K | In the fit |
| --- | --- | --- | --- | --- | --- | --- | --- | --- | --- | --- |
| −3.5 | 23.936 | 2.05 | 0.789 | 0.12 | 3.691 | 22.90 | −54.01 | −217.81 | −421.69 | yes |
| −2.0 | 24.308 | 0.64 | 0.427 | 0.12 | 3.625 | 22.48 | −55.51 | −220.72 | −426.04 | yes |
| −1.0 | 24.556 | 0.16 | 0.205 | 0.11 | 3.583 | 22.23 | −56.47 | −222.60 | −428.84 | yes |
| 0.0 | 24.804 | 0.00 | 0.000 | 0.11 | 3.542 | 21.98 | −57.48 | −224.57 | −431.78 | yes |
| 1.0 | 25.052 | 0.15 | −0.189 | 0.11 | 3.504 | 21.74 | −58.46 | −226.50 | −434.66 | yes |
| 2.0 | 25.300 | 0.58 | −0.360 | 0.10 | 3.470 | 21.52 | −59.64 | −228.81 | −438.13 | yes |
| 3.5 | 25.672 | 1.28 | −0.570 | 0.11 | 3.430 | 21.28 | −60.56 | −230.62 | −440.83 | no |
| 5.0 | 26.045 | 2.86 | −0.787 | 0.10 | 3.383 | 20.99 | −61.80 | −233.06 | −444.48 | no |
| 7.0 | 26.541 | 5.70 | −1.036 | 0.09 | 3.326 | 20.64 | −63.41 | −236.22 | −449.20 | no |
| 9.5 | 27.161 | 10.04 | −1.220 | 0.09 | 3.288 | 20.40 | −64.69 | −238.76 | −453.00 | no |

Modes that are imaginary or under 0.1 THz are left out of the sums, and take their entropy with them. So the fit uses the longest run of volumes round the static one in which a real lowest mode keeps a third of its frequency, the share that is left out changes by under 0.05%, the cell relaxed, and the results lie on smooth curves.

The static energy is fitted by a third-order Birch–Murnaghan curve, which gives the calculated pressures within 0.01 GPa, and the phonons' free energy by a parabola, which misses it at 300 K by at most 0.063 meV per atom. Their sum F is least at the equilibrium volume. There B = V·∂²F/∂V², α = (∂s/∂V)/B with s the entropy, and Cp = Cv + T·V·B·α².

| T (K) | Volume (Å³/atom) | B (GPa) | α volume (10⁻⁶/K) | The same to first order | Cp (J/(K mol of atoms)) |
| --- | --- | --- | --- | --- | --- |
| 0 | 24.9989 | 19.4 | 0.0 | 0.0 | 0.000 |
| 50 | 25.0467 | 18.7 | 73.1 | 58.6 | 12.576 |
| 75 | 25.0999 | 18.1 | 94.1 | 75.6 | 16.968 |
| 100 | 25.1636 | 17.5 | 108.7 | 85.5 | 19.687 |
| 125 | 25.2359 | 16.9 | 120.1 | 91.5 | 21.441 |

By 150 K the least free energy has left the volumes in the fit, and no value is given.

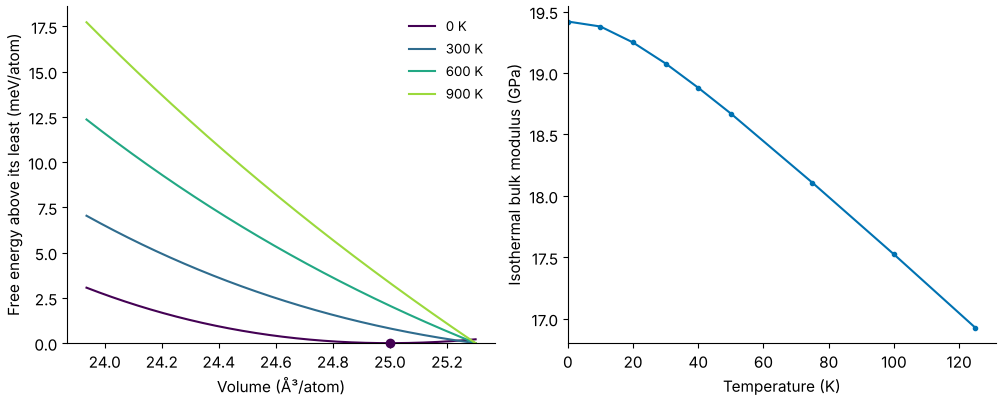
The fitted quasi-harmonic free energy of F1-3 against volume, each curve measured from its own lowest value, with a dot on each minimum that lies inside the range (left). The bulk modulus is the curvature at the minimum (right).

#### Error bars

The first-order calculation was repeated with a supercell of 720 atoms, a mesh of 6×4×4 and strains of ±1.0%. Its lowest mode is 0.17 THz. At 300 K the two runs give the following.

| Run | α along a (10⁻⁶/K) | along b | along c | α volume | γ = αBV/Cv | Static B (GPa) | Cp (J/(K mol of atoms)) | Entropy (J/(K mol of atoms)) |
| --- | --- | --- | --- | --- | --- | --- | --- | --- |
| Main | 29.93 | 31.53 | 42.07 | 103.05 | 1.26 | 19.68 | 25.04 | 44.33 |
| Repeated | 31.82 | 29.58 | 44.94 | 100.26 | 1.23 | 19.72 | 24.99 | 44.33 |

The route over volume ends at 125 K, so the two theories' difference there is carried to 300 K in proportion to the temperature.

| Value | Source | Arithmetic | Change |
| --- | --- | --- | --- |
| Volume expansion, first order (10⁻⁶/K) | supercell, mesh and strain | 100.26 − 103.05 | −2.79 |
| Volume expansion, first order (10⁻⁶/K) | the two theories | (120.13 − 91.47) × 300/125 | 68.78 |
| Grüneisen parameter, αBV/Cv | supercell, mesh and strain | 1.23 − 1.26 | −0.03 |
| Grüneisen parameter, αBV/Cv | the two theories | 68.78 × 0.0122, which is BV/Cv in 10⁶ K | 0.84 |
| Cp (J/(K mol of atoms)) | supercell, mesh and strain | 24.99 − 25.04 | −0.05 |
| Cp (J/(K mol of atoms)) | the expansion's bar | 2 × 68.84/103.05 × 0.97, which is Cp − Cv | 1.30 |
| Vibrational entropy (J/(K mol of atoms)) | supercell, mesh and strain | 44.33 − 44.33 | 0.00 |
| Static bulk modulus (GPa) | supercell, mesh and strain | 19.72 − 19.68 | 0.04 |

A value's bar is the root of the sum of the squares of its changes, and at least one in the last place that is printed.

### The polymorph's values

| At 300 K | Value | Error bar | The bar covers |
| --- | --- | --- | --- |
| Volume expansion, first order (10⁻⁶/K) | 103.0 | ±68.8 | supercell, mesh and strain; the two theories |
| Grüneisen parameter, αBV/Cv | 1.26 | ±0.84 | supercell, mesh and strain; the two theories |
| Cp (J/(K mol of atoms)) | 25.04 | ±1.30 | supercell, mesh and strain; the expansion's bar |
| Vibrational entropy (J/(K mol of atoms)) | 44.33 | ±0.01 | supercell, mesh and strain |
| Static bulk modulus (GPa) | 19.7 | ±0.1 | supercell, mesh and strain |
| Cp (J/(g K)) | 0.414 | ±0.022 | supercell, mesh and strain; the expansion's bar |
| Debye temperature of the hot limit, from the mean square frequency (K) | 256 | not calculated | nothing |

The linear expansion of F1-3 at 300 K, to first order and in 10⁻⁶/K, is:

| Run | Along a | Along b | Along c | Least principal value | Middle | Greatest |
| --- | --- | --- | --- | --- | --- | --- |
| Main | 29.9 | 31.5 | 42.1 | 28.5 | 31.8 | 42.8 |
| Repeated with other settings | 31.8 | 29.6 | 44.9 | 22.3 | 32.8 | 45.2 |

As a test, six supercells were drawn from the harmonic phonons' own distribution of displacements, with zero-point motion. This is the rms force that the harmonic constants miss in them, as a share of the whole, at the first of 100, 300 and 600 K where it passes 40%. The test's supercell is smaller than the phonons', and has harmonic constants of its own. A large share need not shift an element's mean frequency much.

| T (K) | All atoms of F1-3 | Li | Na | Cu | Ga | Br |
| --- | --- | --- | --- | --- | --- | --- |
| 100 | 35% | 43% | 26% | 42% | 27% | 33% |
| 300 | 62% | 78% | 46% | 68% | 50% | 60% |

No bar covers anharmonicity beyond the quasi-harmonic level or the functional's error. Over all directions, the two runs' linear expansions of F1-3 differ by up to 9.3 × 10⁻⁶/K, or 65% of the range of the main run's principal values, so the anisotropy isn't resolved. For these phonons DFT's structure of F1-3 was relaxed afresh in the learned potential, which changed it by 1.2% in volume and up to 0.68 Å in an atom's place. The phonons are those of the result, which can differ from the search's structure too. In F1-3 62% of the rms force at 300 K isn't harmonic, so its values at that temperature and above are rough. For Li in F1-3 43% of the rms force isn't harmonic at 100 K, so that element's motion is rough from there. No separate long-range electric term is added to the phonons, so the splitting of longitudinal from transverse optical modes is missing at Γ and rough near it. Values above room temperature assume that the phase survives.

## Thermal conductivity of the lattice of polymorph F1-3

The phonons here are calculated in the learned interatomic potential that was used for the structure search.

Phonons carry heat in two ways. Each mode travels as a particle until it is scattered, which gives κ = Σ c·v·v·τ/V from its heat capacity c, group velocity v and lifetime τ. Where branches lie closer together than their widths, heat also passes between them like a wave. That second part, the coherence, comes from the terms of the Green–Kubo formula that join two different branches at one wave vector, each weighted by a Lorentzian of their difference in frequency with the sum of their widths. It is negligible in simple crystals, but its share grows with temperature, and it can dominate in large or soft cells. Both need the modes' widths, and so the cubic part of the energy.

### Polymorph F1-3

The structure (60 atoms in the primitive cell) is at rest in the potential, and its harmonic constants come from a supercell of 1680 atoms.

#### How anharmonic it is

Six supercells were drawn at each temperature from the harmonic phonons' own distribution of displacements, with zero-point motion and without modes under 0.3 THz. The measure is the rms of the force that the harmonic constants miss, over the rms of the whole force. The test's supercell is smaller than the phonons', and has harmonic constants of its own. Perturbation theory is taken here to be rough where that passes 0.4.

| T (K) | All atoms | Li | Na | Cu | Ga | Br |
| --- | --- | --- | --- | --- | --- | --- |
| 100 | 0.348 | 0.429 | 0.265 | 0.419 | 0.266 | 0.334 |
| 300 | 0.621 | 0.778 | 0.460 | 0.676 | 0.500 | 0.600 |
| 600 | 0.697 | 0.825 | 0.560 | 0.728 | 0.623 | 0.680 |

#### Third-order force constants

Each atom of the primitive cell was moved by ±0.03 Å along each axis, together with each atom within 6.24 Å of it, in a supercell of 180 atoms. That took 82,584 supercells. From the force F on a third atom, Φ = −[F(+,+) − F(+,−) − F(−,+) + F(−,−)]/(4h²), where h is the step. The constants were kept for the 42,330 ordered sets of three atoms, the first in the primitive cell, that all lie within that range of one another. They should not depend on the order of the three, and averaging over the orders changed them by 2.17%. They should also sum to zero over any one atom, since moving the whole crystal costs nothing. The cut-off breaks that rule slightly, and restoring it changed them by 1.56%.

#### Widths

A mode decays into two others, or merges with one, at a rate given by the golden rule, and its width is that rate over 2π. The sum runs over a mesh of 64 wave vectors, of which 36 are distinct, with tetrahedra for the conservation of energy. Natural isotopes add a width that doesn't depend on temperature. Widths here are full widths in THz, and a lifetime is τ = 1/(2π × width). These are the optical modes at Γ. The rule fails for a mode that is wider than its frequency, and overstates the isotopes' width in a flat branch. No separate long-range electric term is added to the phonons, so the splitting of longitudinal from transverse optical modes is missing at Γ and rough near it.

| Mode | THz | Width at 100 K | 300 K | 600 K | From isotopes | Lifetime at 300 K (ps) |
| --- | --- | --- | --- | --- | --- | --- |
| 4 | 0.68 | 0.1464 | 0.4615 | overdamped | 0.0002 | 0.345 |
| 5 | 0.81 | 0.0984 | 0.3157 | 0.6358 | 0.0001 | 0.504 |
| 6 | 0.84 | 0.0547 | 0.1822 | 0.3685 | 0.0003 | 0.872 |
| 7 | 0.90 | 0.0521 | 0.1719 | 0.3472 | 0.0001 | 0.926 |
| 8 | 0.95 | 0.1348 | 0.4348 | 0.8760 | 0.0001 | 0.366 |
| 9 | 0.99 | 0.0469 | 0.1561 | 0.3156 | 0.0001 | 1.02 |
| 10 | 1.02 | 0.0919 | 0.3026 | 0.6110 | 0.0001 | 0.526 |
| 11 | 1.05 | 0.0613 | 0.2043 | 0.4132 | 0.0001 | 0.779 |
| 12 | 1.12 | 0.0449 | 0.1500 | 0.3035 | 0.0001 | 1.06 |
| 13 | 1.12 | 0.0320 | 0.1094 | 0.2222 | 0.0001 | 1.45 |
| 14 | 1.13 | 0.0561 | 0.1873 | 0.3789 | 0.0003 | 0.848 |
| 15 | 1.16 | 0.0359 | 0.1209 | 0.2447 | 0.0004 | 1.31 |
| 16 | 1.18 | 0.0381 | 0.1328 | 0.2706 | 0.0003 | 1.20 |
| 17 | 1.19 | 0.0942 | 0.3011 | 0.6064 | 0.0002 | 0.528 |
| 18 | 1.24 | 0.0662 | 0.2144 | 0.4322 | 0.0001 | 0.742 |
| 19 | 1.27 | 0.0566 | 0.1842 | 0.3715 | 0.0002 | 0.863 |
| 20 | 1.29 | 0.0569 | 0.1879 | 0.3797 | 0.0003 | 0.846 |
| 21 | 1.29 | 0.0723 | 0.2371 | 0.4788 | 0.0001 | 0.671 |
| 22 | 1.32 | 0.0404 | 0.1330 | 0.2688 | 0.0002 | 1.20 |
| 23 | 1.34 | 0.0617 | 0.2090 | 0.4244 | 0.0003 | 0.761 |
| 24 | 1.38 | 0.0802 | 0.2564 | 0.5165 | 0.0003 | 0.620 |
| 25 | 1.40 | 0.0439 | 0.1457 | 0.2946 | 0.0005 | 1.09 |
| 26 | 1.42 | 0.1138 | 0.3693 | 0.7446 | 0.0003 | 0.431 |
| 27 | 1.43 | 0.1264 | 0.3966 | 0.7971 | 0.0004 | 0.401 |
| 28 | 1.43 | 0.0883 | 0.2772 | 0.5573 | 0.0004 | 0.573 |
| 29 | 1.48 | 0.0329 | 0.1184 | 0.2421 | 0.0002 | 1.34 |
| 30 | 1.50 | 0.1141 | 0.3711 | 0.7486 | 0.0006 | 0.428 |
| 31 | 1.52 | 0.0444 | 0.1487 | 0.3011 | 0.0008 | 1.06 |
| 32 | 1.54 | 0.0665 | 0.2136 | 0.4303 | 0.0006 | 0.743 |
| 33 | 1.55 | 0.0737 | 0.2434 | 0.4922 | 0.0002 | 0.653 |
| 34 | 1.59 | 0.0429 | 0.1425 | 0.2882 | 0.0006 | 1.11 |
| 35 | 1.61 | 0.0703 | 0.2229 | 0.4486 | 0.0005 | 0.712 |
| 36 | 1.62 | 0.0430 | 0.1451 | 0.2940 | 0.0002 | 1.10 |
| 37 | 1.66 | 0.0401 | 0.1338 | 0.2709 | 0.0001 | 1.19 |
| 38 | 1.69 | 0.0399 | 0.1318 | 0.2665 | 0.0001 | 1.21 |
| 39 | 1.71 | 0.0506 | 0.1719 | 0.3487 | 0.0002 | 0.924 |
| 40 | 1.71 | 0.0477 | 0.1550 | 0.3127 | 0.0002 | 1.03 |
| 41 | 1.75 | 0.0498 | 0.1643 | 0.3321 | 0.0003 | 0.967 |
| 42 | 1.78 | 0.0741 | 0.2398 | 0.4840 | 0.0002 | 0.663 |
| 43 | 1.81 | 0.0694 | 0.2260 | 0.4562 | 0.0002 | 0.703 |
| 44 | 1.83 | 0.0740 | 0.2381 | 0.4802 | 0.0005 | 0.667 |
| 45 | 1.86 | 0.0554 | 0.1780 | 0.3589 | 0.0003 | 0.892 |
| 46 | 1.87 | 0.0789 | 0.2630 | 0.5324 | 0.0006 | 0.604 |
| 47 | 1.90 | 0.0446 | 0.1489 | 0.3014 | 0.0006 | 1.06 |
| 48 | 1.92 | 0.0656 | 0.2142 | 0.4324 | 0.0008 | 0.740 |
| 49 | 1.94 | 0.0722 | 0.2340 | 0.4724 | 0.0006 | 0.678 |
| 50 | 1.97 | 0.0874 | 0.2786 | 0.5609 | 0.0007 | 0.570 |
| 51 | 1.98 | 0.0806 | 0.2558 | 0.5149 | 0.0007 | 0.620 |
| 52 | 2.01 | 0.0639 | 0.2050 | 0.4130 | 0.0006 | 0.774 |
| 53 | 2.03 | 0.0646 | 0.2085 | 0.4204 | 0.0009 | 0.760 |
| 54 | 2.07 | 0.0652 | 0.2099 | 0.4232 | 0.0003 | 0.757 |
| 55 | 2.07 | 0.0649 | 0.2111 | 0.4261 | 0.0004 | 0.752 |
| 56 | 2.09 | 0.1329 | 0.4216 | 0.8486 | 0.0013 | 0.376 |
| 57 | 2.11 | 0.0822 | 0.2615 | 0.5262 | 0.0005 | 0.607 |
| 58 | 2.15 | 0.1113 | 0.3517 | 0.7075 | 0.0004 | 0.452 |
| 59 | 2.15 | 0.0678 | 0.2183 | 0.4402 | 0.0003 | 0.728 |
| 60 | 2.18 | 0.1009 | 0.3244 | 0.6539 | 0.0009 | 0.489 |
| 61 | 2.19 | 0.1320 | 0.4215 | 0.8488 | 0.0003 | 0.377 |
| 62 | 2.22 | 0.0824 | 0.2634 | 0.5306 | 0.0002 | 0.604 |
| 63 | 2.22 | 0.2208 | 0.6958 | 1.3995 | 0.0008 | 0.228 |
| 64 | 2.26 | 0.0838 | 0.2674 | 0.5387 | 0.0002 | 0.595 |
| 65 | 2.28 | 0.1280 | 0.4018 | 0.8075 | 0.0003 | 0.396 |
| 66 | 2.30 | 0.0791 | 0.2551 | 0.5144 | 0.0007 | 0.622 |
| 67 | 2.31 | 0.0850 | 0.2705 | 0.5447 | 0.0008 | 0.587 |
| 68 | 2.38 | 0.0752 | 0.2370 | 0.4767 | 0.0005 | 0.670 |
| 69 | 2.40 | 0.1164 | 0.3672 | 0.7388 | 0.0010 | 0.432 |
| 70 | 2.41 | 0.1037 | 0.3289 | 0.6621 | 0.0006 | 0.483 |
| 71 | 2.42 | 0.1195 | 0.3762 | 0.7566 | 0.0012 | 0.422 |
| 72 | 2.45 | 0.1374 | 0.4306 | 0.8654 | 0.0002 | 0.369 |
| 73 | 2.46 | 0.1742 | 0.5517 | 1.1102 | 0.0005 | 0.288 |
| 74 | 2.51 | 0.1255 | 0.3943 | 0.7927 | 0.0006 | 0.403 |
| 75 | 2.54 | 0.1454 | 0.4578 | 0.9208 | 0.0009 | 0.347 |
| 76 | 2.57 | 0.1580 | 0.4932 | 0.9907 | 0.0004 | 0.322 |
| 77 | 2.62 | 0.1643 | 0.5145 | 1.0339 | 0.0003 | 0.309 |
| 78 | 2.63 | 0.1254 | 0.3944 | 0.7929 | 0.0011 | 0.402 |
| 79 | 2.69 | 0.0886 | 0.2788 | 0.5608 | 0.0005 | 0.570 |
| 80 | 2.72 | 0.2618 | 0.8119 | 1.6300 | 0.0008 | 0.196 |
| 81 | 2.75 | 0.1201 | 0.3775 | 0.7589 | 0.0006 | 0.421 |
| 82 | 2.76 | 0.1373 | 0.4287 | 0.8614 | 0.0010 | 0.370 |
| 83 | 2.80 | 0.1528 | 0.4791 | 0.9630 | 0.0009 | 0.332 |
| 84 | 2.83 | 0.2190 | 0.6858 | 1.3788 | 0.0012 | 0.232 |
| 85 | 2.89 | 0.1099 | 0.3399 | 0.6824 | 0.0011 | 0.467 |
| 86 | 2.89 | 0.1065 | 0.3333 | 0.6702 | 0.0008 | 0.476 |
| 87 | 2.91 | 0.1236 | 0.3896 | 0.7837 | 0.0009 | 0.408 |
| 88 | 2.94 | 0.2264 | 0.7095 | 1.4262 | 0.0004 | 0.224 |
| 89 | 2.97 | 0.1460 | 0.4605 | 0.9266 | 0.0003 | 0.345 |
| 90 | 3.00 | 0.1932 | 0.6173 | 1.2434 | 0.0015 | 0.257 |
| 91 | 3.04 | 0.2263 | 0.7153 | 1.4394 | 0.0014 | 0.222 |
| 92 | 3.06 | 0.1768 | 0.5569 | 1.1203 | 0.0015 | 0.285 |
| 93 | 3.09 | 0.1531 | 0.4817 | 0.9691 | 0.0009 | 0.330 |
| 94 | 3.15 | 0.2973 | 0.9155 | 1.8369 | 0.0002 | 0.174 |
| 95 | 3.16 | 0.1941 | 0.6032 | 1.2117 | 0.0022 | 0.263 |
| 96 | 3.17 | 0.2229 | 0.6910 | 1.3877 | 0.0010 | 0.230 |
| 97 | 3.19 | 0.2131 | 0.6562 | 1.3167 | 0.0010 | 0.242 |
| 98 | 3.22 | 0.1356 | 0.4255 | 0.8561 | 0.0019 | 0.372 |
| 99 | 3.27 | 0.1149 | 0.3611 | 0.7265 | 0.0006 | 0.440 |
| 100 | 3.30 | 0.5683 | 1.7065 | overdamped | 0.0014 | 0.0932 |
| 101 | 3.32 | 0.2101 | 0.6427 | 1.2887 | 0.0002 | 0.248 |
| 102 | 3.39 | 0.1316 | 0.4157 | 0.8369 | 0.0005 | 0.382 |
| 103 | 3.42 | 0.3089 | 0.9320 | 1.8660 | 0.0008 | 0.171 |
| 104 | 3.47 | 0.5708 | 1.7193 | 3.4416 | 0.0034 | 0.0924 |
| 105 | 3.52 | 0.2897 | 0.8738 | 1.7497 | 0.0008 | 0.182 |
| 106 | 3.60 | 0.2522 | 0.7626 | 1.5275 | 0.0009 | 0.208 |
| 107 | 3.63 | 0.2685 | 0.8106 | 1.6233 | 0.0002 | 0.196 |
| 108 | 3.69 | 0.2382 | 0.7370 | 1.4801 | 0.0032 | 0.215 |
| 109 | 3.76 | 0.2458 | 0.7450 | 1.4928 | 0.0019 | 0.213 |
| 110 | 3.79 | 0.2294 | 0.6907 | 1.3831 | 0.0018 | 0.230 |
| 111 | 3.82 | 0.2612 | 0.7976 | 1.5993 | 0.0004 | 0.199 |
| 112 | 3.85 | 0.2210 | 0.6950 | 1.3990 | 0.0003 | 0.229 |
| 113 | 3.91 | 0.1721 | 0.5347 | 1.0746 | 0.0020 | 0.297 |
| 114 | 3.94 | 0.2502 | 0.7777 | 1.5631 | 0.0002 | 0.205 |
| 115 | 3.98 | 0.1795 | 0.5503 | 1.1042 | 0.0002 | 0.289 |
| 116 | 4.05 | 0.3176 | 0.9519 | 1.9051 | 0.0007 | 0.167 |
| 117 | 4.06 | 0.3362 | 1.0104 | 2.0231 | 0.0019 | 0.157 |
| 118 | 4.07 | 0.3781 | 1.1201 | 2.2389 | 0.0070 | 0.141 |
| 119 | 4.14 | 0.3038 | 0.9076 | 1.8157 | 0.0019 | 0.175 |
| 120 | 4.16 | 0.3795 | 1.1649 | 2.3378 | 0.0050 | 0.136 |
| 121 | 4.18 | 0.2003 | 0.6018 | 1.2048 | 0.0001 | 0.264 |
| 122 | 4.21 | 0.1553 | 0.4651 | 0.9308 | 0.0012 | 0.341 |
| 123 | 4.23 | 0.2036 | 0.6027 | 1.2046 | 0.0062 | 0.261 |
| 124 | 4.28 | 0.1787 | 0.5322 | 1.0644 | 0.0031 | 0.297 |
| 125 | 4.33 | 0.2430 | 0.7350 | 1.4727 | 0.0017 | 0.216 |
| 126 | 4.36 | 0.2768 | 0.8119 | 1.6212 | 0.0002 | 0.196 |
| 127 | 4.39 | 0.2375 | 0.6966 | 1.3909 | 0.0003 | 0.228 |
| 128 | 4.43 | 0.3153 | 0.9110 | 1.8159 | 0.0020 | 0.174 |
| 129 | 4.47 | 0.2596 | 0.7842 | 1.5713 | 0.0009 | 0.203 |
| 130 | 4.51 | 0.2586 | 0.7683 | 1.5363 | 0.0003 | 0.207 |
| 131 | 4.57 | 0.3107 | 0.9073 | 1.8108 | 0.0065 | 0.174 |
| 132 | 4.61 | 0.2936 | 0.8802 | 1.7620 | 0.0065 | 0.179 |
| 133 | 4.64 | 0.3781 | 1.0934 | 2.1801 | 0.0030 | 0.145 |
| 134 | 4.67 | 0.1923 | 0.5666 | 1.1320 | 0.0007 | 0.281 |
| 135 | 4.75 | 0.2361 | 0.7157 | 1.4344 | 0.0014 | 0.222 |
| 136 | 4.77 | 0.1669 | 0.4888 | 0.9760 | 0.0033 | 0.323 |
| 137 | 4.82 | 0.1282 | 0.3763 | 0.7516 | 0.0022 | 0.420 |
| 138 | 4.84 | 0.2215 | 0.6423 | 1.2812 | 0.0039 | 0.246 |
| 139 | 4.87 | 0.1753 | 0.5160 | 1.0310 | 0.0043 | 0.306 |
| 140 | 4.95 | 0.1816 | 0.5393 | 1.0784 | 0.0000 | 0.295 |
| 141 | 5.00 | 0.1941 | 0.5789 | 1.1580 | 0.0036 | 0.273 |
| 142 | 5.07 | 0.2913 | 0.8663 | 1.7329 | 0.0090 | 0.182 |
| 143 | 5.15 | 0.2821 | 0.8303 | 1.6587 | 0.0017 | 0.191 |
| 144 | 5.20 | 0.2546 | 0.7615 | 1.5245 | 0.0047 | 0.208 |
| 145 | 5.23 | 0.2853 | 0.8306 | 1.6572 | 0.0005 | 0.192 |
| 146 | 5.28 | 0.2759 | 0.7963 | 1.5875 | 0.0043 | 0.199 |
| 147 | 5.34 | 0.1842 | 0.5343 | 1.0658 | 0.0020 | 0.297 |
| 148 | 5.41 | 0.2197 | 0.6385 | 1.2740 | 0.0057 | 0.247 |
| 149 | 5.45 | 0.3924 | 1.1391 | 2.2725 | 0.0033 | 0.139 |
| 150 | 5.60 | 0.3421 | 0.9897 | 1.9741 | 0.0000 | 0.161 |
| 151 | 5.75 | 0.3469 | 0.9854 | 1.9614 | 0.0128 | 0.159 |
| 152 | 5.86 | 0.1475 | 0.4254 | 0.8482 | 0.0053 | 0.370 |
| 153 | 5.89 | 0.3193 | 0.9103 | 1.8128 | 0.0750 | 0.162 |
| 154 | 5.91 | 0.1777 | 0.5302 | 1.0619 | 0.0051 | 0.297 |
| 155 | 5.93 | 0.4137 | 1.2404 | 2.4845 | 0.0039 | 0.128 |
| 156 | 6.04 | 0.2660 | 0.7634 | 1.5216 | 0.0344 | 0.200 |
| 157 | 6.06 | 0.3580 | 1.0560 | 2.1106 | 0.0419 | 0.145 |
| 158 | 6.17 | 0.2962 | 0.8498 | 1.6938 | 0.0259 | 0.182 |
| 159 | 6.23 | 0.2716 | 0.7568 | 1.5033 | 0.0214 | 0.205 |
| 160 | 6.34 | 0.3387 | 0.9697 | 1.9326 | 0.0971 | 0.149 |
| 161 | 6.48 | 0.3265 | 0.9369 | 1.8674 | 0.0547 | 0.161 |
| 162 | 6.52 | 0.3484 | 1.0328 | 2.0670 | 0.0000 | 0.154 |
| 163 | 6.69 | 0.3780 | 1.1253 | 2.2526 | 0.0407 | 0.136 |
| 164 | 6.83 | 0.4556 | 1.3634 | 2.7307 | 0.0270 | 0.114 |
| 165 | 7.04 | 0.3430 | 0.9866 | 1.9665 | 0.0000 | 0.161 |
| 166 | 7.14 | 0.5929 | 1.7285 | 3.4503 | 0.0032 | 0.0919 |
| 167 | 7.26 | 0.3508 | 1.0917 | 2.1966 | 0.5161 | 0.0990 |
| 168 | 7.30 | 0.2923 | 0.8610 | 1.7216 | 0.0280 | 0.179 |
| 169 | 7.50 | 0.3510 | 0.9782 | 1.9421 | 0.0515 | 0.155 |
| 170 | 7.65 | 0.2773 | 0.7134 | 1.4036 | 0.0000 | 0.223 |
| 171 | 7.88 | 0.6403 | 1.9718 | 3.9629 | 0.0000 | 0.0807 |
| 172 | 7.99 | 0.2867 | 0.7458 | 1.4693 | 0.7836 | 0.104 |
| 173 | 8.11 | 0.2676 | 0.6824 | 1.3406 | 0.0028 | 0.232 |
| 174 | 8.28 | 0.6773 | 1.7937 | 3.5393 | 0.0000 | 0.0887 |
| 175 | 8.47 | 0.7737 | 2.0220 | 3.9829 | 0.1828 | 0.0722 |
| 176 | 8.52 | 0.6082 | 1.6881 | 3.3503 | 0.4915 | 0.0730 |
| 177 | 9.22 | 0.7072 | 1.8842 | 3.7186 | 0.0000 | 0.0845 |
| 178 | 9.53 | 0.3018 | 0.7486 | 1.4640 | 0.1542 | 0.176 |
| 179 | 9.68 | 0.4202 | 1.0518 | 2.0585 | 0.2370 | 0.123 |
| 180 | 9.86 | 0.5606 | 1.3727 | 2.6794 | 0.5933 | 0.0810 |

Over the whole mesh at 300 K, with the branches numbered by frequency and the means weighted by heat capacity:

| Branch | Mean THz | Heat capacity (kJ/(m³ K)) | Mean speed (km/s) | Mean width (THz) | Particle conductivity (mW/(m K)) |
| --- | --- | --- | --- | --- | --- |
| 1 | 0.51 | 9.1 | 0.679 | 0.1542 | 10.1 |
| 2 | 0.58 | 9.1 | 0.806 | 0.1467 | 10.7 |
| 3 | 0.68 | 9.1 | 0.446 | 0.2201 | 1.9 |
| 4 | 0.74 | 9.3 | 0.380 | 0.1982 | 0.7 |
| 5 | 0.80 | 9.3 | 0.276 | 0.1825 | 0.3 |
| 6 | 0.84 | 9.3 | 0.236 | 0.1707 | 0.3 |
| 7 | 0.88 | 9.3 | 0.255 | 0.1680 | 0.3 |
| 8 | 0.93 | 9.3 | 0.262 | 0.1814 | 0.3 |
| 9 | 0.96 | 9.3 | 0.188 | 0.1798 | 0.1 |
| 10 | 1.00 | 9.3 | 0.202 | 0.1641 | 0.2 |
| 11 | 1.04 | 9.3 | 0.199 | 0.1540 | 0.2 |
| 12 | 1.07 | 9.3 | 0.187 | 0.1635 | 0.2 |
| 13 | 1.10 | 9.3 | 0.193 | 0.1738 | 0.1 |
| 14 | 1.13 | 9.3 | 0.178 | 0.1798 | 0.1 |
| 15 | 1.15 | 9.3 | 0.162 | 0.1874 | 0.1 |
| 16 | 1.18 | 9.2 | 0.156 | 0.1830 | 0.1 |
| 17 | 1.20 | 9.2 | 0.161 | 0.1995 | 0.1 |
| 18 | 1.22 | 9.2 | 0.145 | 0.2064 | 0.1 |
| 19 | 1.25 | 9.2 | 0.151 | 0.1946 | 0.1 |
| 20 | 1.27 | 9.2 | 0.172 | 0.2314 | 0.1 |
| 21 | 1.30 | 9.2 | 0.147 | 0.2302 | 0.1 |
| 22 | 1.32 | 9.2 | 0.157 | 0.2264 | 0.1 |
| 23 | 1.34 | 9.2 | 0.142 | 0.2284 | 0.1 |
| 24 | 1.36 | 9.2 | 0.152 | 0.2228 | 0.1 |
| 25 | 1.39 | 9.2 | 0.142 | 0.2152 | 0.1 |
| 26 | 1.41 | 9.2 | 0.144 | 0.2216 | 0.1 |
| 27 | 1.43 | 9.2 | 0.150 | 0.1919 | 0.1 |
| 28 | 1.45 | 9.2 | 0.130 | 0.2010 | 0.1 |
| 29 | 1.48 | 9.2 | 0.142 | 0.2139 | 0.1 |
| 30 | 1.50 | 9.2 | 0.148 | 0.1966 | 0.1 |
| 31 | 1.52 | 9.2 | 0.150 | 0.1983 | 0.1 |
| 32 | 1.54 | 9.2 | 0.144 | 0.2012 | 0.1 |
| 33 | 1.56 | 9.2 | 0.137 | 0.2230 | 0.1 |
| 34 | 1.58 | 9.2 | 0.142 | 0.2046 | 0.1 |
| 35 | 1.61 | 9.2 | 0.146 | 0.2089 | 0.1 |
| 36 | 1.63 | 9.2 | 0.142 | 0.2079 | 0.1 |
| 37 | 1.65 | 9.2 | 0.145 | 0.2197 | 0.1 |
| 38 | 1.67 | 9.2 | 0.149 | 0.2113 | 0.1 |
| 39 | 1.70 | 9.2 | 0.117 | 0.2053 | 0.0 |
| 40 | 1.72 | 9.2 | 0.142 | 0.2119 | 0.1 |
| 41 | 1.75 | 9.2 | 0.172 | 0.2121 | 0.1 |
| 42 | 1.77 | 9.2 | 0.150 | 0.2385 | 0.1 |
| 43 | 1.79 | 9.2 | 0.130 | 0.2299 | 0.0 |
| 44 | 1.82 | 9.2 | 0.162 | 0.2375 | 0.1 |
| 45 | 1.85 | 9.2 | 0.148 | 0.2175 | 0.1 |
| 46 | 1.87 | 9.2 | 0.159 | 0.2197 | 0.1 |
| 47 | 1.90 | 9.2 | 0.150 | 0.2075 | 0.1 |
| 48 | 1.92 | 9.2 | 0.133 | 0.2237 | 0.1 |
| 49 | 1.94 | 9.2 | 0.137 | 0.2350 | 0.1 |
| 50 | 1.96 | 9.2 | 0.140 | 0.2357 | 0.1 |
| 51 | 1.98 | 9.2 | 0.122 | 0.2419 | 0.0 |
| 52 | 2.00 | 9.2 | 0.133 | 0.2512 | 0.1 |
| 53 | 2.03 | 9.2 | 0.155 | 0.2586 | 0.1 |
| 54 | 2.05 | 9.2 | 0.130 | 0.2513 | 0.0 |
| 55 | 2.07 | 9.2 | 0.155 | 0.2687 | 0.1 |
| 56 | 2.10 | 9.2 | 0.151 | 0.2761 | 0.1 |
| 57 | 2.12 | 9.2 | 0.136 | 0.2734 | 0.0 |
| 58 | 2.14 | 9.2 | 0.134 | 0.2721 | 0.0 |
| 59 | 2.16 | 9.2 | 0.134 | 0.2831 | 0.0 |
| 60 | 2.18 | 9.2 | 0.143 | 0.2991 | 0.1 |
| 61 | 2.20 | 9.2 | 0.142 | 0.3035 | 0.0 |
| 62 | 2.23 | 9.2 | 0.133 | 0.3250 | 0.0 |
| 63 | 2.25 | 9.2 | 0.134 | 0.3609 | 0.0 |
| 64 | 2.27 | 9.2 | 0.147 | 0.3140 | 0.0 |
| 65 | 2.30 | 9.2 | 0.141 | 0.3299 | 0.0 |
| 66 | 2.33 | 9.2 | 0.137 | 0.3245 | 0.0 |
| 67 | 2.35 | 9.2 | 0.141 | 0.3538 | 0.0 |
| 68 | 2.37 | 9.2 | 0.133 | 0.3150 | 0.0 |
| 69 | 2.39 | 9.2 | 0.153 | 0.3199 | 0.0 |
| 70 | 2.42 | 9.2 | 0.135 | 0.3294 | 0.0 |
| 71 | 2.44 | 9.2 | 0.120 | 0.3594 | 0.0 |
| 72 | 2.47 | 9.2 | 0.136 | 0.3319 | 0.0 |
| 73 | 2.49 | 9.2 | 0.133 | 0.3640 | 0.0 |
| 74 | 2.52 | 9.2 | 0.150 | 0.3816 | 0.0 |
| 75 | 2.55 | 9.1 | 0.156 | 0.4185 | 0.0 |
| 76 | 2.58 | 9.1 | 0.144 | 0.4250 | 0.0 |
| 77 | 2.61 | 9.1 | 0.126 | 0.4645 | 0.0 |
| 78 | 2.64 | 9.1 | 0.152 | 0.5019 | 0.0 |
| 79 | 2.67 | 9.1 | 0.160 | 0.4570 | 0.0 |
| 80 | 2.70 | 9.1 | 0.139 | 0.5395 | 0.0 |
| 81 | 2.73 | 9.1 | 0.132 | 0.5853 | 0.0 |
| 82 | 2.76 | 9.1 | 0.142 | 0.5596 | 0.0 |
| 83 | 2.79 | 9.1 | 0.163 | 0.5880 | 0.0 |
| 84 | 2.82 | 9.1 | 0.129 | 0.4616 | 0.0 |
| 85 | 2.85 | 9.1 | 0.137 | 0.4735 | 0.0 |
| 86 | 2.88 | 9.1 | 0.139 | 0.4598 | 0.0 |
| 87 | 2.92 | 9.1 | 0.173 | 0.4330 | 0.0 |
| 88 | 2.95 | 9.1 | 0.126 | 0.5392 | 0.0 |
| 89 | 2.99 | 9.1 | 0.123 | 0.5164 | 0.0 |
| 90 | 3.01 | 9.1 | 0.130 | 0.4969 | 0.0 |
| 91 | 3.04 | 9.1 | 0.133 | 0.5662 | 0.0 |
| 92 | 3.07 | 9.1 | 0.140 | 0.5342 | 0.0 |
| 93 | 3.10 | 9.1 | 0.137 | 0.5618 | 0.0 |
| 94 | 3.14 | 9.1 | 0.127 | 0.5276 | 0.0 |
| 95 | 3.17 | 9.1 | 0.119 | 0.6401 | 0.0 |
| 96 | 3.20 | 9.1 | 0.143 | 0.7540 | 0.0 |
| 97 | 3.23 | 9.1 | 0.148 | 0.7270 | 0.0 |
| 98 | 3.26 | 9.1 | 0.142 | 0.8018 | 0.0 |
| 99 | 3.30 | 9.1 | 0.154 | 0.7407 | 0.0 |
| 100 | 3.34 | 9.1 | 0.138 | 0.9277 | 0.0 |
| 101 | 3.37 | 9.1 | 0.127 | 0.7867 | 0.0 |
| 102 | 3.41 | 9.1 | 0.129 | 0.7820 | 0.0 |
| 103 | 3.44 | 9.0 | 0.142 | 0.7985 | 0.0 |
| 104 | 3.48 | 9.0 | 0.100 | 1.4482 | 0.0 |
| 105 | 3.54 | 9.0 | 0.147 | 0.7330 | 0.0 |
| 106 | 3.58 | 9.0 | 0.113 | 0.8517 | 0.0 |
| 107 | 3.65 | 9.0 | 0.169 | 0.7999 | 0.0 |
| 108 | 3.70 | 9.0 | 0.092 | 0.7247 | 0.0 |
| 109 | 3.75 | 9.0 | 0.109 | 0.6755 | 0.0 |
| 110 | 3.80 | 9.0 | 0.119 | 0.7874 | 0.0 |
| 111 | 3.83 | 9.0 | 0.078 | 0.7070 | 0.0 |
| 112 | 3.87 | 9.0 | 0.104 | 0.7223 | 0.0 |
| 113 | 3.91 | 9.0 | 0.117 | 0.7002 | 0.0 |
| 114 | 3.96 | 9.0 | 0.122 | 0.6687 | 0.0 |
| 115 | 4.00 | 9.0 | 0.091 | 0.8449 | 0.0 |
| 116 | 4.04 | 9.0 | 0.103 | 0.9934 | 0.0 |
| 117 | 4.07 | 9.0 | 0.132 | 0.9492 | 0.0 |
| 118 | 4.10 | 9.0 | 0.099 | 0.9599 | 0.0 |
| 119 | 4.13 | 8.9 | 0.110 | 0.9480 | 0.0 |
| 120 | 4.16 | 8.9 | 0.100 | 0.8657 | 0.0 |
| 121 | 4.19 | 8.9 | 0.122 | 0.7807 | 0.0 |
| 122 | 4.23 | 8.9 | 0.149 | 0.7425 | 0.0 |
| 123 | 4.27 | 8.9 | 0.129 | 0.7229 | 0.0 |
| 124 | 4.31 | 8.9 | 0.124 | 0.6937 | 0.0 |
| 125 | 4.34 | 8.9 | 0.153 | 0.7112 | 0.0 |
| 126 | 4.38 | 8.9 | 0.104 | 0.7718 | 0.0 |
| 127 | 4.40 | 8.9 | 0.109 | 0.8104 | 0.0 |
| 128 | 4.44 | 8.9 | 0.114 | 0.7142 | 0.0 |
| 129 | 4.48 | 8.9 | 0.131 | 0.7926 | 0.0 |
| 130 | 4.54 | 8.9 | 0.125 | 0.7615 | 0.0 |
| 131 | 4.57 | 8.9 | 0.144 | 0.7666 | 0.0 |
| 132 | 4.61 | 8.9 | 0.143 | 0.8085 | 0.0 |
| 133 | 4.65 | 8.9 | 0.135 | 0.8606 | 0.0 |
| 134 | 4.69 | 8.9 | 0.161 | 0.8933 | 0.0 |
| 135 | 4.76 | 8.8 | 0.120 | 0.6213 | 0.0 |
| 136 | 4.78 | 8.8 | 0.071 | 0.6305 | 0.0 |
| 137 | 4.83 | 8.8 | 0.078 | 0.6257 | 0.0 |
| 138 | 4.86 | 8.8 | 0.090 | 0.5571 | 0.0 |
| 139 | 4.90 | 8.8 | 0.125 | 0.4984 | 0.0 |
| 140 | 4.99 | 8.8 | 0.151 | 0.6221 | 0.0 |
| 141 | 5.02 | 8.8 | 0.116 | 0.6729 | 0.0 |
| 142 | 5.08 | 8.8 | 0.096 | 0.8385 | 0.0 |
| 143 | 5.17 | 8.8 | 0.138 | 0.7456 | 0.0 |
| 144 | 5.21 | 8.8 | 0.127 | 0.7971 | 0.0 |
| 145 | 5.27 | 8.7 | 0.111 | 0.7708 | 0.0 |
| 146 | 5.31 | 8.7 | 0.137 | 0.7883 | 0.0 |
| 147 | 5.35 | 8.7 | 0.105 | 0.6859 | 0.0 |
| 148 | 5.44 | 8.7 | 0.152 | 0.6681 | 0.0 |
| 149 | 5.50 | 8.7 | 0.173 | 0.9127 | 0.0 |
| 150 | 5.64 | 8.7 | 0.182 | 0.9943 | 0.0 |
| 151 | 5.77 | 8.6 | 0.097 | 0.9122 | 0.0 |
| 152 | 5.85 | 8.6 | 0.108 | 0.6763 | 0.0 |
| 153 | 5.90 | 8.6 | 0.124 | 0.9481 | 0.0 |
| 154 | 5.95 | 8.6 | 0.105 | 0.8346 | 0.0 |
| 155 | 5.99 | 8.6 | 0.124 | 0.9170 | 0.0 |
| 156 | 6.05 | 8.6 | 0.194 | 0.9738 | 0.0 |
| 157 | 6.11 | 8.6 | 0.143 | 0.9118 | 0.0 |
| 158 | 6.18 | 8.6 | 0.166 | 0.8389 | 0.0 |
| 159 | 6.26 | 8.5 | 0.200 | 0.9025 | 0.0 |
| 160 | 6.34 | 8.5 | 0.196 | 1.1915 | 0.0 |
| 161 | 6.47 | 8.5 | 0.178 | 0.8868 | 0.0 |
| 162 | 6.58 | 8.5 | 0.261 | 1.0257 | 0.0 |
| 163 | 6.74 | 8.4 | 0.301 | 1.2857 | 0.0 |
| 164 | 6.89 | 8.4 | 0.304 | 1.3967 | 0.0 |
| 165 | 7.09 | 8.3 | 0.206 | 1.2780 | 0.0 |
| 166 | 7.17 | 8.3 | 0.209 | 1.4612 | 0.0 |
| 167 | 7.28 | 8.3 | 0.119 | 1.1176 | 0.0 |
| 168 | 7.38 | 8.3 | 0.326 | 1.1696 | 0.1 |
| 169 | 7.54 | 8.2 | 0.251 | 1.1116 | 0.0 |
| 170 | 7.69 | 8.2 | 0.211 | 0.8791 | 0.0 |
| 171 | 7.91 | 8.1 | 0.177 | 2.5374 | 0.0 |
| 172 | 8.02 | 8.1 | 0.265 | 1.6418 | 0.0 |
| 173 | 8.13 | 8.1 | 0.102 | 0.8457 | 0.0 |
| 174 | 8.38 | 8.0 | 0.259 | 2.4573 | 0.0 |
| 175 | 8.50 | 8.0 | 0.243 | 2.0766 | 0.0 |
| 176 | 8.67 | 7.9 | 0.547 | 1.7992 | 0.1 |
| 177 | 9.26 | 7.8 | 0.222 | 2.6867 | 0.0 |
| 178 | 9.57 | 7.7 | 0.206 | 1.4963 | 0.0 |
| 179 | 9.70 | 7.6 | 0.191 | 2.0638 | 0.0 |
| 180 | 9.84 | 7.6 | 0.374 | 1.7369 | 0.0 |

The heat capacity comes to 1.61 MJ/(m³ K), and the last column to 0.0313 W/(m K). The mean mode moves at 0.16 km/s and has a width of 0.60 THz, against a mean spacing between branches of 9.98/180 = 0.055 THz. Weighted by the particle conductivity, the median speed is 1.36 km/s, the median lifetime 3.3 ps and the median mean free path 4.7 nm.

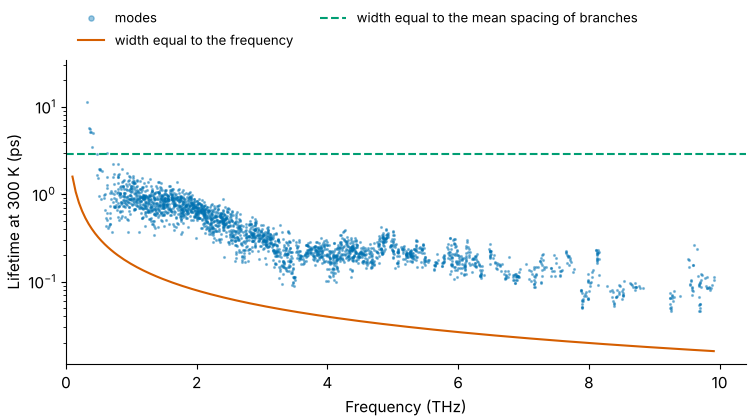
The lifetimes at 300 K of 2,500 modes of F1-3, picked at random from the mesh's distinct wave vectors. Modes below the dashed line overlap their neighbours, as do some above it where branches crowd. Below the solid line a mode would hardly oscillate, and none of those drawn lies there.

#### The conductivity

Conductivities are in W/(m K). x, y and z are the Cartesian axes in which the conventional cell's unit vectors are a = (1.000, 0.000, 0.000), b = (−0.382, 0.924, 0.000), c = (−0.107, −0.462, 0.880).

| T (K) | xx | yy | zz | yz | xz | xy | Mean as particles | Mean between branches | Mean in total | Width ÷ frequency, capped at 100%, mean by heat capacity |
| --- | --- | --- | --- | --- | --- | --- | --- | --- | --- | --- |
| 50 | 0.377 | 0.332 | 0.390 | 0.022 | −0.038 | 0.012 | 0.231 | 0.135 | 0.366 | 2.4% |
| 100 | 0.328 | 0.308 | 0.331 | 0.004 | −0.015 | 0.011 | 0.099 | 0.223 | 0.322 | 5.3% |
| 150 | 0.325 | 0.313 | 0.325 | 0.000 | −0.009 | 0.011 | 0.064 | 0.257 | 0.321 | 8.2% |
| 200 | 0.324 | 0.315 | 0.324 | −0.002 | −0.006 | 0.011 | 0.047 | 0.274 | 0.321 | 11.0% |
| 300 | 0.320 | 0.314 | 0.322 | −0.004 | −0.002 | 0.010 | 0.031 | 0.287 | 0.319 | 16.6% |
| 400 | 0.315 | 0.310 | 0.320 | −0.005 | 0.000 | 0.009 | 0.023 | 0.291 | 0.315 | 22.1% |
| 500 | 0.309 | 0.305 | 0.317 | −0.005 | 0.001 | 0.008 | 0.019 | 0.292 | 0.310 | 27.7% |
| 600 | 0.304 | 0.300 | 0.314 | −0.005 | 0.002 | 0.007 | 0.016 | 0.290 | 0.306 | 33.2% |
| 750 | 0.295 | 0.291 | 0.309 | −0.005 | 0.004 | 0.006 | 0.012 | 0.286 | 0.298 | 41.3% |
| 900 | 0.286 | 0.282 | 0.303 | −0.005 | 0.005 | 0.005 | 0.010 | 0.280 | 0.290 | 49.3% |

At 300 K the principal values are 0.307, 0.320 and 0.330, and the terms between branches give 90% of the mean. From 300 to 600 K the mean goes as T to the power −0.06, where particles with a classical heat capacity would give −1. The value at 50 K hangs on few modes, and is the least sure.

With the heat capacity C, the mean conductivity gives the diffusivity κ/C, which sets how fast a change of temperature spreads, and the effusivity √(κC), which sets how much heat a surface takes up.

| T (K) | κ (W/(m K)) | C (MJ/(m³ K)) | Diffusivity (mm²/s) | Effusivity (W √s/(m² K)) |
| --- | --- | --- | --- | --- |
| 100 | 0.322 | 1.29 | 0.250 | 640 |
| 300 | 0.319 | 1.61 | 0.198 | 720 |
| 600 | 0.306 | 1.65 | 0.185 | 710 |

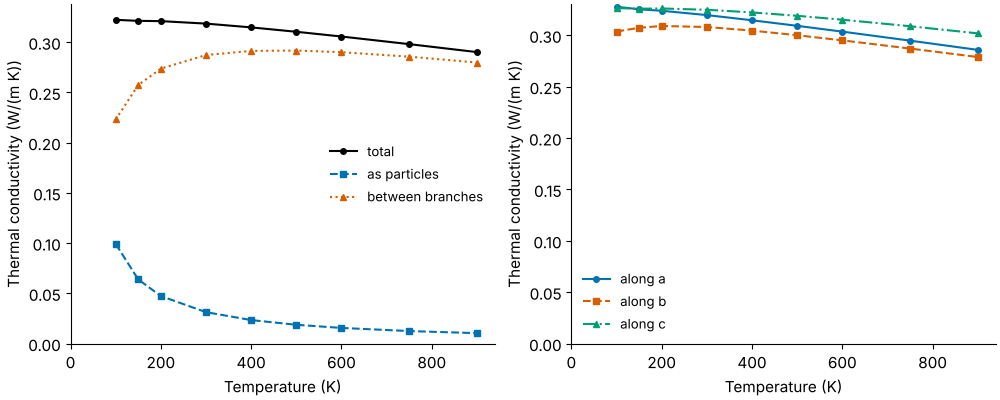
The lattice's thermal conductivity of F1-3, from the first run (on a mesh, with Lorentzian lines), as the mean over directions with its two parts (left), and in total along the conventional cell's axes (right).

#### Which phonons carry it

| Frequency (THz) | Particle conductivity at 300 K (mW/(m K)) |
| --- | --- |
| 0.00 to 0.50 | 17.6 |
| 0.50 to 1.00 | 7.3 |
| 1.00 to 1.50 | 1.9 |
| 1.50 to 2.00 | 1.4 |
| 2.00 to 2.50 | 0.9 |
| 2.50 to 3.00 | 0.5 |
| 3.00 to 3.50 | 0.3 |
| 3.50 to 4.00 | 0.1 |
| 4.00 to 4.50 | 0.2 |
| 4.50 to 5.00 | 0.2 |
| 5.00 to 5.50 | 0.1 |
| 5.50 to 6.00 | 0.1 |
| 6.00 to 6.50 | 0.1 |
| 6.50 to 7.00 | 0.1 |
| 7.00 to 7.50 | 0.1 |
| 7.50 to 8.00 | 0.1 |
| 8.00 to 8.50 | 0.1 |
| 8.50 to 9.00 | 0.1 |
| 9.00 to 9.50 | 0.0 |
| 9.50 to 10.00 | 0.1 |

| Mean free path up to (nm) | Share of the particle conductivity |
| --- | --- |
| 0.030 | 1.0% |
| 0.060 | 4.4% |
| 0.12 | 9.8% |
| 0.24 | 17.9% |
| 0.48 | 24.6% |
| 0.96 | 28.2% |
| 1.9 | 33.2% |
| 3.9 | 39.8% |
| 7.7 | 61.4% |
| 15 | 92.7% |

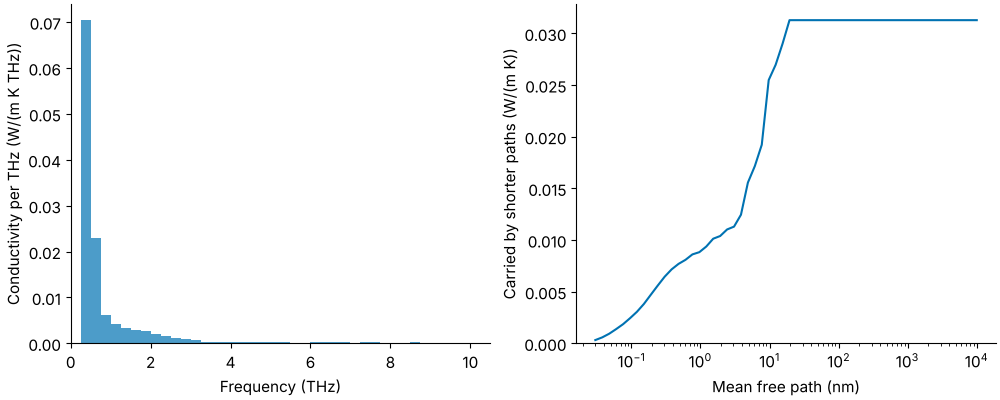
Which phonons of F1-3 carry the particle part of the conductivity at 300 K, by frequency (left) and accumulated over mean free path (right). Half of it comes from under 0.4 THz, and half from paths shorter than 4.7 nm.

Walls a distance L apart add a rate of about v/L to each mode. This is the mean conductivity with them, taking the terms between branches as unchanged, beside that of an isotopically pure crystal.

| T (K) | Large crystal | L = 10 nm | L = 30 nm | L = 100 nm | L = 1,000 nm | No isotopes |
| --- | --- | --- | --- | --- | --- | --- |
| 100 | 0.322 | 0.270 | 0.289 | 0.307 | 0.320 | 0.323 |
| 300 | 0.319 | 0.309 | 0.314 | 0.317 | 0.318 | 0.319 |
| 600 | 0.306 | 0.303 | 0.304 | 0.305 | 0.306 | 0.306 |

#### Convergence

At 300 K, as means over directions in W/(m K):

| Run | Wave vectors | Range of the constants (Å) | As particles | Between branches | Total |
| --- | --- | --- | --- | --- | --- |
| Main | 64 | 6.24 | 0.031 | 0.287 | 0.319 |
| Coarser mesh | 27 | 6.24 | 0.025 | 0.285 | 0.310 |
| Coarser mesh and shorter range | 27 | 5.12 | 0.025 | 0.285 | 0.310 |

The runs' differences give an error bar on the mean at 300 K. Where the finer mesh gives more, what a mesh misses is taken to go as its spacing.

| Source | Arithmetic | Change (W/(m K)) |
| --- | --- | --- |
| Mesh, carried on to an endless one | (0.319 − 0.310)/(∛(64/27) − 1) | 0.027 |
| Range of the constants | 0.310 − 0.310 | 0.000 |

The root of the sum of their squares is 0.027 W/(m K).

A finite mesh misses the longest sound waves, and relaxation times treat collisions that keep the crystal momentum as if they resisted the flow. Both tend to make the value too low, and leaving out four-phonon scattering and defects makes it too high.

### The polymorph's values

At 300 K the mean is 0.32 ± 0.03 W/(m K). That bar is the mean's alone, and covers the mesh and the range of the third-order constants, but those constants weren't tested against DFT for F1-3. It doesn't cover the harmonic supercell's size, four-phonon scattering, the shift of frequencies with temperature or defects, which may matter more.

At 300 K F1-3 conducts 0.320, 0.308 and 0.325 W/(m K) along its conventional axes a, b and c. Half of its particle part comes from mean free paths under 4.7 nm, and grains of 30 nm would bring the mean down to 0.314 W/(m K).

In F1-3 the modes' widths at 300 K average 17% of their frequencies, counting none as over 100%, and modes wider than their frequency hold 0.0% of the heat capacity. The theory takes the widths to be small, so the value is far rougher than its bar. For these phonons DFT's structure of F1-3 was relaxed afresh in the learned potential, which changed it by 1.2% in volume and up to 0.68 Å in an atom's place. The phonons are those of the result, which can differ from the search's structure too. In F1-3 62% of the rms force at 300 K isn't harmonic, so its values at that temperature and above are rough. For Li in F1-3 43% of the rms force isn't harmonic at 100 K, so that element's motion is rough from there. No separate long-range electric term is added to the phonons, so the splitting of longitudinal from transverse optical modes is missing at Γ and rough near it. The values are for a perfect crystal, and assume that the phase survives at each temperature.

The terms between branches here have Lorentzian lines, which overstate the pairs of modes that lie far apart in frequency. A rough test took the modes as damped oscillators instead, with 16 wave vectors, a small supercell and the widths found before. At 300 K it lowers the mean conductivity of F1-3 by 8%, or 9% in the worst direction. So the values with Lorentzians are probably too high by about that much, which their bars don't cover.

Further known sources of error: the Lorentzian lines, which overstate the terms between branches.

## Powder patterns and thermal motion of polymorph F1-3

DFT here is VASP in r²SCAN+rVV10.

The phonons here are calculated in the learned interatomic potential that was used for the structure search.

A powder pattern is how a laboratory would recognise the phase. The lines' places follow from the cell by Bragg's law, λ = 2d sin θ, and their strengths from the structure factor F = Σ f·exp(−2π² g·U·g)·exp(2πi g·r), summed over the atoms. Here g is the reciprocal vector of length 1/d, r an atom's place, U its tensor of mean square displacements, and f its scattering strength. For X-rays f starts at the atomic number and falls with sin θ/λ, and for neutrons it's a fixed length, which doesn't grow with the atomic number. Both come from standard tables for neutral, natural atoms. The wavelength is set to λ = 1.5406 Å (copper Kα₁) throughout.

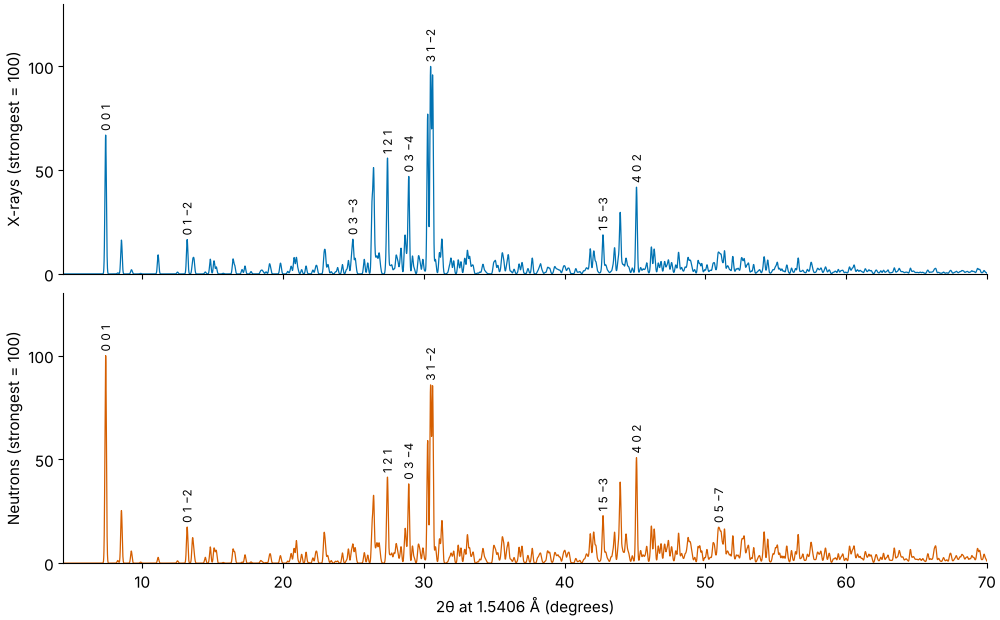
The calculated powder pattern of F1-3, for X-rays (top) and neutrons (bottom). Lines are given a full width of 0.12°, and some strong peaks are labelled, in the conventional cell of F1-3, by the reflection that adds the most at their top.

### Polymorph F1-3

DFT's static cell, in P1, has a = 10.749, b = 12.558 and c = 13.432 Å, with α = 112.6°, β = 96.8° and γ = 112.4°. The thermal strain comes from the learned potential's phonons in twelve strained cells. To first order it is the elastic compliance times Σ E·γ/V, where E is a mode's energy with its zero-point part, γ its Grüneisen tensor and V the volume. At 300 K that gives 0.94%, 1.01% and 1.33% along a, b and c. The cell then has a = 10.851, b = 12.686 and c = 13.610 Å, with α = 112.6°, β = 97.0° and γ = 112.3°, which is 3.3% larger in volume. The fractional coordinates are left as DFT's.

#### Thermal motion

An atom of mass m has U = Σ E·e·e*/(m·ω²), averaged over the mesh's wave vectors and summed over the branches, where E is a mode's energy with its zero-point part and e the atom's part of its eigenvector. These come from the learned potential's harmonic phonons, on a mesh of 8×6×6. A finite mesh misses a little of the longest waves' motion. At 300 K the distinct sites have the following, in Å², with B = 8π²U for the mean.

| Element and Wyckoff letter | x | y | z | Least U | Middle | Greatest | Mean U | B |
| --- | --- | --- | --- | --- | --- | --- | --- | --- |
| Li a | 0.8202 | 0.1664 | 0.3006 | 0.0298 | 0.0477 | 0.0566 | 0.0447 | 3.53 |
| Li a | 0.6461 | 0.7581 | 0.2428 | 0.0257 | 0.0303 | 0.0695 | 0.0418 | 3.30 |
| Li a | 0.6272 | 0.3137 | 0.1459 | 0.0362 | 0.0418 | 0.0999 | 0.0593 | 4.68 |
| Li a | 0.1677 | 0.5389 | 0.0718 | 0.0286 | 0.0458 | 0.0648 | 0.0464 | 3.67 |
| Li a | 0.9598 | 0.2278 | 0.0657 | 0.0298 | 0.0395 | 0.1412 | 0.0701 | 5.54 |
| Li a | 0.5025 | 0.2475 | 0.3860 | 0.0285 | 0.0352 | 0.0765 | 0.0467 | 3.69 |
| Li a | 0.0576 | 0.5054 | 0.3397 | 0.0313 | 0.0363 | 0.0403 | 0.0360 | 2.84 |
| Na a | 0.4509 | 0.4551 | 0.9739 | 0.0230 | 0.0279 | 0.0381 | 0.0297 | 2.34 |
| Na a | 0.3540 | 0.4147 | 0.2509 | 0.0250 | 0.0282 | 0.0295 | 0.0276 | 2.18 |
| Na a | 0.7833 | 0.3734 | 0.9063 | 0.0241 | 0.0301 | 0.0368 | 0.0303 | 2.39 |
| Na a | 0.5439 | 0.0090 | 0.8497 | 0.0237 | 0.0341 | 0.0386 | 0.0321 | 2.54 |
| Na a | 0.1072 | 0.0404 | 0.1945 | 0.0250 | 0.0310 | 0.0396 | 0.0319 | 2.52 |
| Na a | 0.7606 | 0.6304 | 0.4315 | 0.0228 | 0.0260 | 0.0358 | 0.0282 | 2.23 |
| Na a | 0.2503 | 0.3999 | 0.5316 | 0.0287 | 0.0333 | 0.0534 | 0.0385 | 3.04 |
| Na a | 0.4302 | 0.9474 | 0.1229 | 0.0223 | 0.0315 | 0.0371 | 0.0303 | 2.39 |
| Cu a | 0.5408 | 0.8044 | 0.5107 | 0.0321 | 0.0533 | 0.1159 | 0.0671 | 5.30 |
| Cu a | 0.0393 | 0.9465 | 0.5389 | 0.0278 | 0.0590 | 0.1003 | 0.0624 | 4.92 |
| Cu a | 0.6692 | 0.6590 | 0.6690 | 0.0157 | 0.0342 | 0.0624 | 0.0374 | 2.95 |
| Cu a | 0.4687 | 0.7206 | 0.9194 | 0.0226 | 0.0273 | 0.0387 | 0.0295 | 2.33 |
| Cu a | 0.9165 | 0.2179 | 0.6934 | 0.0254 | 0.0413 | 0.0727 | 0.0465 | 3.67 |
| Cu a | 0.8761 | 0.6480 | 0.7401 | 0.0179 | 0.0197 | 0.0462 | 0.0279 | 2.20 |
| Cu a | 0.3134 | 0.1094 | 0.5902 | 0.0256 | 0.0405 | 0.0601 | 0.0421 | 3.32 |
| Cu a | 0.1129 | 0.7844 | 0.5720 | 0.0287 | 0.0425 | 0.0620 | 0.0444 | 3.51 |
| Ga a | 0.7082 | 0.8657 | 0.0005 | 0.0175 | 0.0287 | 0.0314 | 0.0259 | 2.04 |
| Ga a | 0.2110 | 0.0840 | 0.8883 | 0.0317 | 0.0395 | 0.0826 | 0.0513 | 4.05 |
| Ga a | 0.9128 | 0.4837 | 0.5996 | 0.0240 | 0.0300 | 0.0361 | 0.0300 | 2.37 |
| Ga a | 0.6462 | 0.0501 | 0.5708 | 0.0323 | 0.0385 | 0.0524 | 0.0411 | 3.24 |
| Ga a | 0.0524 | 0.6971 | 0.8942 | 0.0168 | 0.0273 | 0.0329 | 0.0256 | 2.02 |
| Ga a | 0.3060 | 0.9005 | 0.3846 | 0.0308 | 0.0397 | 0.0467 | 0.0390 | 3.08 |
| Ga a | 0.6574 | 0.5450 | 0.7738 | 0.0162 | 0.0230 | 0.0255 | 0.0216 | 1.70 |
| Br a | 0.0833 | 0.2912 | 0.2881 | 0.0191 | 0.0208 | 0.0350 | 0.0250 | 1.97 |
| Br a | 0.8271 | 0.9364 | 0.2142 | 0.0205 | 0.0245 | 0.0305 | 0.0252 | 1.99 |
| Br a | 0.6114 | 0.5334 | 0.2067 | 0.0191 | 0.0233 | 0.0283 | 0.0236 | 1.86 |
| Br a | 0.1533 | 0.6018 | 0.5636 | 0.0216 | 0.0249 | 0.0324 | 0.0263 | 2.08 |
| Br a | 0.9547 | 0.2703 | 0.5465 | 0.0220 | 0.0286 | 0.0307 | 0.0271 | 2.14 |
| Br a | 0.7593 | 0.8765 | 0.4600 | 0.0254 | 0.0308 | 0.0371 | 0.0311 | 2.46 |
| Br a | 0.3153 | 0.8120 | 0.8811 | 0.0182 | 0.0216 | 0.0302 | 0.0233 | 1.84 |
| Br a | 0.0582 | 0.4813 | 0.8646 | 0.0178 | 0.0305 | 0.0333 | 0.0272 | 2.15 |
| Br a | 0.8216 | 0.1443 | 0.8153 | 0.0193 | 0.0284 | 0.0302 | 0.0260 | 2.05 |
| Br a | 0.3843 | 0.1756 | 0.1747 | 0.0204 | 0.0240 | 0.0275 | 0.0240 | 1.89 |
| Br a | 0.1374 | 0.8007 | 0.1122 | 0.0215 | 0.0261 | 0.0347 | 0.0274 | 2.17 |
| Br a | 0.9482 | 0.4497 | 0.1318 | 0.0208 | 0.0280 | 0.0364 | 0.0284 | 2.24 |
| Br a | 0.5152 | 0.4771 | 0.4739 | 0.0188 | 0.0231 | 0.0293 | 0.0237 | 1.87 |
| Br a | 0.2591 | 0.1466 | 0.4339 | 0.0203 | 0.0302 | 0.0396 | 0.0300 | 2.37 |
| Br a | 0.0157 | 0.7618 | 0.3803 | 0.0216 | 0.0286 | 0.0430 | 0.0311 | 2.45 |
| Br a | 0.5590 | 0.7932 | 0.6838 | 0.0163 | 0.0354 | 0.0581 | 0.0366 | 2.89 |
| Br a | 0.3979 | 0.4997 | 0.7730 | 0.0172 | 0.0196 | 0.0279 | 0.0216 | 1.70 |
| Br a | 0.1383 | 0.1504 | 0.6991 | 0.0209 | 0.0253 | 0.0323 | 0.0262 | 2.07 |
| Br a | 0.6977 | 0.1120 | 0.0871 | 0.0215 | 0.0230 | 0.0241 | 0.0229 | 1.81 |
| Br a | 0.4256 | 0.6950 | 0.0929 | 0.0194 | 0.0224 | 0.0269 | 0.0229 | 1.81 |
| Br a | 0.1996 | 0.3229 | 0.0207 | 0.0196 | 0.0246 | 0.0254 | 0.0232 | 1.83 |
| Br a | 0.7961 | 0.3968 | 0.3688 | 0.0222 | 0.0281 | 0.0349 | 0.0284 | 2.24 |
| Br a | 0.5880 | 0.0748 | 0.3565 | 0.0219 | 0.0246 | 0.0332 | 0.0266 | 2.10 |
| Br a | 0.3335 | 0.6597 | 0.3487 | 0.0251 | 0.0267 | 0.0321 | 0.0280 | 2.21 |
| Br a | 0.9344 | 0.8039 | 0.6672 | 0.0151 | 0.0279 | 0.0306 | 0.0245 | 1.94 |
| Br a | 0.5884 | 0.3030 | 0.6810 | 0.0175 | 0.0274 | 0.0345 | 0.0264 | 2.09 |
| Br a | 0.3521 | 0.9619 | 0.6442 | 0.0198 | 0.0205 | 0.0464 | 0.0289 | 2.28 |
| Br a | 0.9428 | 0.9811 | 0.9760 | 0.0181 | 0.0287 | 0.0339 | 0.0269 | 2.12 |
| Br a | 0.7370 | 0.5978 | 0.9755 | 0.0186 | 0.0231 | 0.0257 | 0.0225 | 1.78 |
| Br a | 0.5132 | 0.2404 | 0.9351 | 0.0196 | 0.0238 | 0.0284 | 0.0239 | 1.89 |

| T (K) | Mean U of Li | Mean U of Na | Mean U of Cu | Mean U of Ga | Mean U of Br |
| --- | --- | --- | --- | --- | --- |
| 0 | 0.0128 | 0.0060 | 0.0043 | 0.0036 | 0.0030 |
| 100 | 0.0207 | 0.0118 | 0.0154 | 0.0117 | 0.0092 |
| 200 | 0.0344 | 0.0212 | 0.0299 | 0.0225 | 0.0177 |
| 300 | 0.0493 | 0.0311 | 0.0447 | 0.0335 | 0.0263 |
| 400 | 0.0646 | 0.0411 | 0.0594 | 0.0445 | 0.0350 |
| 600 | 0.0958 | 0.0613 | 0.0890 | 0.0667 | 0.0523 |
| 900 | 0.1428 | 0.0917 | 0.1334 | 0.1000 | 0.0784 |

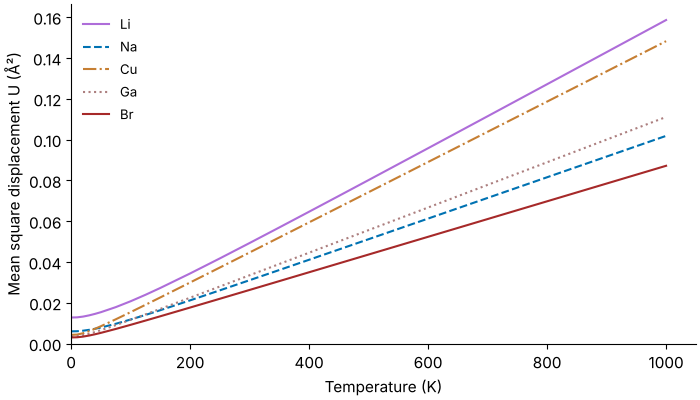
The harmonic mean square displacement along one direction in F1-3, averaged over directions and over each element's atoms. What remains at 0 K is zero-point motion.

#### The strongest X-ray line, worked through

For 2 −4 0, d = 2.9165 Å, so 2θ = 30.63° and sin θ/λ = 0.1714 per Å. Each element's sum is over its atoms in the calculated cell of 60, and holds their phases and thermal factors.

| Element | f (electrons) | Sum, real part | Imaginary part |
| --- | --- | --- | --- |
| Li | 1.82 | 4.731 | 2.206 |
| Na | 8.73 | 6.820 | 1.640 |
| Cu | 24.58 | 3.433 | 1.477 |
| Ga | 25.96 | 4.335 | 1.725 |
| Br | 29.06 | 19.441 | −0.839 |

Adding f times each sum gives |F| = 833.5 electrons. The line's strength is |F|² times the number of equivalent reflections, 2, times the Lorentz and polarisation factor (1 + cos²2θ)/(sin²θ·cos θ) = 25.9. Neutrons have the same form without the factor 1 + cos²2θ.

#### Lines

From 2θ = 3.1° to 70°, 484 distinct reflections reach 1% of the strongest for X-rays or for neutrons. These are the 150 strongest. Reflections that overlap are listed apart.

| h k l | d (Å) | 2θ (°) | Equivalents | X-ray F (electrons) | X-ray strength (strongest = 100) | Neutron F (fm) | Neutron strength (strongest = 100) |
| --- | --- | --- | --- | --- | --- | --- | --- |
| 0 0 1 | 11.9339 | 7.40 | 2 | 163.7 | 71.2 | 56.2 | 100.0 |
| 0 1 0 | 10.3673 | 8.52 | 2 | 93.2 | 17.4 | 32.6 | 25.4 |
| 1 −1 0 | 9.5817 | 9.22 | 2 | 30.5 | 1.6 | 16.8 | 5.7 |
| 1 −1 1 | 7.9451 | 11.13 | 2 | 91.6 | 9.8 | 14.1 | 2.8 |
| 0 1 −2 | 6.7057 | 13.19 | 2 | 146.0 | 17.6 | 41.6 | 17.4 |
| 1 0 1 | 6.5195 | 13.57 | 2 | 76.6 | 4.6 | 32.6 | 10.1 |
| 0 1 1 | 6.4683 | 13.68 | 2 | 91.6 | 6.4 | 21.0 | 4.1 |
| 0 0 2 | 5.9670 | 14.83 | 2 | 102.5 | 6.8 | 29.4 | 6.9 |
| 0 2 −1 | 5.8635 | 15.10 | 2 | 102.8 | 6.6 | 29.1 | 6.5 |
| 1 1 0 | 5.8006 | 15.26 | 2 | 75.6 | 3.5 | 27.1 | 5.5 |
| 2 −1 0 | 5.3850 | 16.45 | 2 | 118.4 | 7.4 | 31.6 | 6.5 |
| 0 2 −2 | 5.3453 | 16.57 | 2 | 86.2 | 3.9 | 27.3 | 4.8 |
| −1 2 1 | 4.6595 | 19.03 | 2 | 104.9 | 4.3 | 23.8 | 2.8 |
| 1 2 −2 | 4.3104 | 20.59 | 2 | 99.2 | 3.3 | 30.9 | 4.0 |
| −2 2 1 | 4.2743 | 20.76 | 2 | 108.0 | 3.8 | 31.0 | 4.0 |
| 0 2 −3 | 4.2658 | 20.81 | 2 | 127.2 | 5.3 | 30.2 | 3.7 |
| −2 1 2 | 4.2368 | 20.95 | 2 | 159.9 | 8.2 | 51.4 | 10.7 |
| 1 0 −3 | 4.1636 | 21.32 | 2 | 84.7 | 2.2 | 33.0 | 4.3 |
| 0 2 1 | 4.1034 | 21.64 | 2 | 116.3 | 4.1 | 37.2 | 5.3 |
| 1 −2 3 | 3.9640 | 22.41 | 2 | 108.5 | 3.3 | 34.3 | 4.2 |
| 1 −3 0 | 3.8779 | 22.91 | 2 | 106.8 | 3.0 | 39.2 | 5.2 |
| 2 −3 1 | 3.8760 | 22.93 | 2 | 146.4 | 5.7 | 41.4 | 5.8 |
| 1 2 0 | 3.8620 | 23.01 | 2 | 188.7 | 9.4 | 47.1 | 7.5 |
| 2 0 −3 | 3.6716 | 24.22 | 2 | 142.1 | 4.8 | 40.1 | 4.9 |
| −1 2 2 | 3.6091 | 24.65 | 2 | 173.4 | 6.9 | 48.0 | 6.8 |
| 1 −3 3 | 3.5801 | 24.85 | 2 | 140.9 | 4.5 | 34.1 | 3.4 |
| 0 3 −3 | 3.5635 | 24.97 | 2 | 275.2 | 16.8 | 54.2 | 8.5 |
| 2 1 −3 | 3.5448 | 25.10 | 2 | 134.5 | 4.0 | 36.2 | 3.7 |
| 0 3 0 | 3.4558 | 25.76 | 2 | 151.9 | 4.8 | 31.8 | 2.8 |
| −3 2 1 | 3.4217 | 26.02 | 2 | 166.3 | 5.6 | 38.0 | 3.9 |
| −2 1 3 | 3.3829 | 26.32 | 2 | 412.7 | 33.9 | 81.5 | 17.4 |
| 3 −2 1 | 3.3685 | 26.44 | 2 | 509.5 | 51.1 | 109.3 | 30.9 |
| 0 2 −4 | 3.3529 | 26.56 | 2 | 178.1 | 6.2 | 43.1 | 4.8 |
| 3 0 −1 | 3.3421 | 26.65 | 2 | 140.6 | 3.8 | 40.5 | 4.2 |
| 1 1 −4 | 3.3380 | 26.68 | 2 | 141.2 | 3.8 | 41.2 | 4.3 |
| 1 0 3 | 3.3203 | 26.83 | 2 | 137.9 | 3.6 | 40.4 | 4.1 |
| −1 3 1 | 3.3197 | 26.83 | 2 | 170.8 | 5.6 | 41.0 | 4.2 |
| 2 −2 3 | 3.2559 | 27.37 | 2 | 165.4 | 5.0 | 42.6 | 4.4 |
| 1 2 1 | 3.2492 | 27.43 | 2 | 531.2 | 51.4 | 118.8 | 34.0 |
| 1 2 −4 | 3.2146 | 27.73 | 2 | 154.6 | 4.3 | 43.6 | 4.5 |
| 3 −3 1 | 3.1808 | 28.03 | 2 | 203.9 | 7.2 | 55.9 | 7.2 |
| 2 2 −1 | 3.1664 | 28.16 | 2 | 177.0 | 5.4 | 42.4 | 4.1 |
| 1 0 −4 | 3.1414 | 28.39 | 2 | 267.7 | 12.1 | 55.9 | 7.1 |
| 1 −2 4 | 3.1137 | 28.65 | 2 | 290.1 | 14.0 | 65.4 | 9.5 |
| 2 2 −3 | 3.1069 | 28.71 | 2 | 246.8 | 10.1 | 70.1 | 10.9 |
| 1 −4 1 | 3.0944 | 28.83 | 2 | 230.7 | 8.7 | 48.5 | 5.2 |
| −3 2 2 | 3.0843 | 28.93 | 2 | 273.8 | 12.2 | 71.2 | 11.1 |
| 0 3 −4 | 3.0836 | 28.93 | 2 | 368.5 | 22.1 | 93.1 | 18.9 |
| 2 −4 1 | 3.0819 | 28.95 | 2 | 308.7 | 15.5 | 61.0 | 8.1 |
| 2 −4 2 | 3.0563 | 29.20 | 2 | 238.6 | 9.1 | 61.7 | 8.2 |
| 1 −3 4 | 3.0158 | 29.60 | 2 | 159.0 | 3.9 | 50.5 | 5.3 |
| 3 −2 2 | 3.0075 | 29.68 | 2 | 156.7 | 3.8 | 42.8 | 3.8 |
| 0 0 4 | 2.9835 | 29.93 | 2 | 166.8 | 4.2 | 41.4 | 3.5 |
| 1 −1 4 | 2.9495 | 30.28 | 2 | 745.0 | 81.9 | 171.8 | 59.0 |
| −3 1 3 | 2.9302 | 30.48 | 2 | 174.2 | 4.4 | 48.4 | 4.6 |
| 3 1 −2 | 2.9301 | 30.48 | 2 | 829.2 | 100.0 | 200.6 | 79.5 |
| 2 −4 0 | 2.9165 | 30.63 | 2 | 833.5 | 100.0 | 206.9 | 83.9 |
| 2 2 0 | 2.9003 | 30.80 | 2 | 175.0 | 4.4 | 44.6 | 3.9 |
| −2 2 3 | 2.8965 | 30.85 | 2 | 152.6 | 3.3 | 45.7 | 4.0 |
| 0 4 −3 | 2.8730 | 31.10 | 2 | 246.5 | 8.5 | 66.4 | 8.4 |
| −1 2 3 | 2.8686 | 31.15 | 2 | 156.5 | 3.4 | 48.3 | 4.4 |
| 1 3 −4 | 2.8583 | 31.27 | 2 | 223.9 | 6.9 | 57.6 | 6.3 |
| 3 0 1 | 2.8565 | 31.29 | 2 | 222.3 | 6.8 | 69.5 | 9.1 |
| 2 −4 3 | 2.8529 | 31.33 | 2 | 175.5 | 4.2 | 52.5 | 5.2 |
| 2 2 −4 | 2.8106 | 31.81 | 2 | 165.2 | 3.6 | 35.4 | 2.3 |
| 3 1 −3 | 2.8006 | 31.93 | 2 | 240.2 | 7.6 | 48.1 | 4.2 |
| −1 3 2 | 2.7839 | 32.13 | 2 | 225.8 | 6.6 | 56.1 | 5.6 |
| −1 1 4 | 2.7574 | 32.44 | 2 | 231.4 | 6.8 | 68.6 | 8.3 |
| −2 1 4 | 2.7410 | 32.64 | 2 | 222.0 | 6.2 | 64.5 | 7.2 |
| 1 −4 4 | 2.7181 | 32.93 | 2 | 214.8 | 5.7 | 47.4 | 3.8 |
| 3 1 0 | 2.7060 | 33.08 | 2 | 200.4 | 4.9 | 49.3 | 4.1 |
| 2 −3 4 | 2.7044 | 33.10 | 2 | 173.2 | 3.7 | 54.7 | 5.1 |
| 0 2 −5 | 2.7018 | 33.13 | 2 | 174.9 | 3.7 | 52.9 | 4.7 |
| 4 −2 0 | 2.6925 | 33.25 | 2 | 177.2 | 3.8 | 47.2 | 3.7 |
| −4 2 1 | 2.6910 | 33.27 | 2 | 192.7 | 4.5 | 41.7 | 2.9 |
| 0 2 3 | 2.6183 | 34.22 | 2 | 169.9 | 3.3 | 50.8 | 4.1 |
| −4 2 2 | 2.5624 | 34.99 | 2 | 139.4 | 2.1 | 48.8 | 3.6 |
| 1 4 −3 | 2.5541 | 35.11 | 2 | 192.8 | 4.0 | 49.0 | 3.6 |
| 1 3 −5 | 2.5209 | 35.58 | 2 | 248.3 | 6.4 | 69.3 | 7.1 |
| 1 3 1 | 2.5139 | 35.69 | 2 | 237.1 | 5.8 | 73.7 | 8.0 |
| 4 0 −1 | 2.4919 | 36.01 | 2 | 262.3 | 7.0 | 70.1 | 7.1 |
| 3 1 1 | 2.4421 | 36.77 | 2 | 216.0 | 4.5 | 71.9 | 7.2 |
| −2 3 3 | 2.4281 | 36.99 | 2 | 215.2 | 4.4 | 65.7 | 6.0 |
| 1 −1 5 | 2.3832 | 37.72 | 2 | 262.2 | 6.3 | 62.0 | 5.1 |
| −1 3 3 | 2.3482 | 38.30 | 2 | 228.9 | 4.6 | 56.1 | 4.1 |
| 2 −5 4 | 2.3105 | 38.95 | 2 | 171.8 | 2.5 | 59.7 | 4.5 |
| 2 −4 5 | 2.2552 | 39.94 | 2 | 190.7 | 2.9 | 56.0 | 3.8 |
| 2 2 −6 | 2.1582 | 41.82 | 2 | 379.1 | 10.5 | 98.7 | 10.8 |
| 4 1 −4 | 2.1468 | 42.05 | 2 | 188.8 | 2.6 | 58.3 | 3.7 |
| 3 −5 4 | 2.1453 | 42.09 | 2 | 283.4 | 5.8 | 69.9 | 5.3 |
| −3 5 1 | 2.1378 | 42.24 | 2 | 250.0 | 4.4 | 74.4 | 6.0 |
| 2 −5 5 | 2.1145 | 42.73 | 2 | 319.2 | 7.1 | 91.1 | 8.8 |
| 1 5 −3 | 2.1142 | 42.73 | 2 | 411.7 | 11.7 | 107.5 | 12.3 |
| 1 5 −2 | 2.0762 | 43.56 | 2 | 435.7 | 12.6 | 116.1 | 13.9 |
| 2 3 −6 | 2.0646 | 43.81 | 2 | 292.8 | 5.6 | 77.6 | 6.1 |
| −5 3 2 | 2.0581 | 43.96 | 2 | 645.6 | 27.1 | 179.5 | 32.7 |
| 5 −2 1 | 2.0519 | 44.10 | 2 | 206.7 | 2.8 | 63.4 | 4.1 |
| 5 −4 1 | 2.0418 | 44.33 | 2 | 185.3 | 2.2 | 63.3 | 4.0 |
| 1 4 1 | 2.0398 | 44.38 | 2 | 246.5 | 3.9 | 84.4 | 7.1 |
| −1 3 4 | 2.0091 | 45.09 | 2 | 567.8 | 19.8 | 155.5 | 23.5 |
| 4 0 2 | 2.0074 | 45.13 | 2 | 633.0 | 24.6 | 171.3 | 28.4 |
| 1 −1 6 | 1.9951 | 45.42 | 2 | 187.3 | 2.1 | 63.2 | 3.8 |
| 3 2 −6 | 1.9783 | 45.83 | 2 | 214.0 | 2.7 | 69.1 | 4.5 |
| 3 −5 5 | 1.9645 | 46.17 | 2 | 468.3 | 12.8 | 130.9 | 16.0 |
| 3 −6 4 | 1.9571 | 46.36 | 2 | 406.8 | 9.5 | 113.0 | 11.8 |
| 5 −1 1 | 1.9453 | 46.65 | 2 | 274.8 | 4.3 | 84.5 | 6.5 |
| −2 1 6 | 1.9365 | 46.88 | 2 | 203.3 | 2.3 | 65.8 | 3.9 |
| 5 −2 2 | 1.9211 | 47.28 | 2 | 198.2 | 2.2 | 64.6 | 3.7 |
| 3 1 3 | 1.9173 | 47.38 | 2 | 221.6 | 2.7 | 69.4 | 4.3 |
| 0 6 −2 | 1.9170 | 47.39 | 2 | 241.6 | 3.2 | 74.4 | 4.9 |
| 2 0 5 | 1.9084 | 47.61 | 2 | 254.3 | 3.5 | 73.7 | 4.8 |
| 2 2 −7 | 1.8904 | 48.09 | 2 | 363.3 | 7.0 | 98.6 | 8.5 |
| −4 5 2 | 1.8892 | 48.12 | 2 | 252.6 | 3.4 | 73.2 | 4.6 |
| 1 1 −7 | 1.8824 | 48.31 | 2 | 239.4 | 3.0 | 69.6 | 4.2 |
| 2 1 −7 | 1.8695 | 48.66 | 2 | 208.7 | 2.3 | 69.4 | 4.1 |
| 2 5 −3 | 1.8657 | 48.77 | 2 | 294.0 | 4.4 | 83.6 | 5.9 |
| 2 5 −4 | 1.8649 | 48.79 | 2 | 211.8 | 2.3 | 65.6 | 3.7 |
| 0 2 5 | 1.8617 | 48.88 | 2 | 278.6 | 4.0 | 83.3 | 5.9 |
| 5 −3 3 | 1.8407 | 49.48 | 2 | 237.4 | 2.8 | 73.4 | 4.5 |
| 0 6 −1 | 1.8365 | 49.60 | 2 | 235.7 | 2.7 | 73.0 | 4.4 |
| 4 1 −6 | 1.8312 | 49.75 | 2 | 323.4 | 5.1 | 82.3 | 5.6 |
| −5 4 3 | 1.8043 | 50.55 | 2 | 225.5 | 2.4 | 75.0 | 4.5 |
| 4 −4 5 | 1.8008 | 50.65 | 2 | 318.5 | 4.8 | 94.1 | 7.1 |
| 4 3 −2 | 1.7922 | 50.91 | 2 | 281.5 | 3.7 | 78.6 | 4.9 |
| 0 5 −7 | 1.7917 | 50.93 | 2 | 250.4 | 2.9 | 78.5 | 4.9 |
| 2 −7 4 | 1.7892 | 51.00 | 2 | 260.0 | 3.1 | 75.6 | 4.5 |
| 1 6 −3 | 1.7881 | 51.03 | 2 | 255.0 | 3.0 | 73.1 | 4.2 |
| 3 3 1 | 1.7853 | 51.12 | 2 | 259.3 | 3.1 | 82.9 | 5.4 |
| −4 1 6 | 1.7851 | 51.13 | 2 | 242.6 | 2.7 | 70.1 | 3.9 |
| 2 4 1 | 1.7775 | 51.36 | 2 | 333.3 | 5.1 | 96.6 | 7.3 |
| 1 0 −7 | 1.7774 | 51.36 | 2 | 320.5 | 4.7 | 91.2 | 6.5 |
| 1 −7 4 | 1.7589 | 51.95 | 2 | 240.9 | 2.6 | 69.4 | 3.7 |
| −6 4 1 | 1.7587 | 51.95 | 2 | 292.9 | 3.8 | 81.2 | 5.0 |
| −6 1 1 | 1.7395 | 52.57 | 2 | 268.7 | 3.1 | 71.2 | 3.8 |
| 5 1 −5 | 1.7369 | 52.66 | 2 | 210.3 | 1.9 | 71.2 | 3.8 |
| 3 4 −6 | 1.7336 | 52.76 | 2 | 375.8 | 6.1 | 113.7 | 9.6 |
| −1 6 1 | 1.7240 | 53.08 | 2 | 288.3 | 3.5 | 83.7 | 5.2 |
| 2 1 5 | 1.7135 | 53.43 | 2 | 310.9 | 4.0 | 83.0 | 5.0 |
| −4 2 6 | 1.6914 | 54.18 | 2 | 411.3 | 6.8 | 122.2 | 10.7 |
| 6 −4 2 | 1.6842 | 54.43 | 2 | 395.6 | 6.3 | 119.5 | 10.1 |
| 0 6 −7 | 1.6648 | 55.12 | 2 | 308.7 | 3.7 | 87.4 | 5.3 |
| 5 0 −6 | 1.6604 | 55.28 | 2 | 257.5 | 2.6 | 77.9 | 4.2 |
| 2 4 2 | 1.6246 | 56.61 | 2 | 419.2 | 6.4 | 121.4 | 9.8 |
| 5 3 −5 | 1.5352 | 60.23 | 2 | 254.9 | 2.1 | 89.4 | 4.8 |
| 2 −3 8 | 1.5305 | 60.43 | 2 | 257.3 | 2.1 | 81.1 | 4.0 |
| 0 7 −7 | 1.5272 | 60.58 | 2 | 282.6 | 2.5 | 77.7 | 3.6 |
| 4 −8 1 | 1.5098 | 61.35 | 2 | 260.9 | 2.1 | 83.1 | 4.1 |
| 6 2 −4 | 1.4650 | 63.44 | 2 | 275.7 | 2.2 | 89.5 | 4.5 |
| 4 −8 0 | 1.4583 | 63.77 | 2 | 264.9 | 2.0 | 85.2 | 4.0 |
| 6 2 −1 | 1.4070 | 66.39 | 2 | 281.6 | 2.0 | 105.5 | 5.8 |

### Limits

As a test, six supercells were drawn from the harmonic phonons' own distribution of displacements, with zero-point motion. This is the rms force that the harmonic constants miss in them, as a share of the whole, at the first of 100, 300 and 600 K where it passes 40%. The test's supercell is smaller than the phonons', and has harmonic constants of its own. A large share need not shift an element's mean frequency much.

| T (K) | All atoms of F1-3 | Li | Na | Cu | Ga | Br |
| --- | --- | --- | --- | --- | --- | --- |
| 100 | 35% | 43% | 26% | 42% | 27% | 33% |
| 300 | 62% | 78% | 46% | 68% | 50% | 60% |

Texture, absorption, anomalous scattering and diffuse scattering are left out. The peaks' angles have no error bar, since the learned potential's relaxed structure is too far from DFT's for their lines to be compared. For these phonons DFT's structure of F1-3 was relaxed afresh in the learned potential, which changed it by 1.2% in volume and up to 0.68 Å in an atom's place. Only the thermal motion and expansion come from the result, which can differ from the search's structure too. In F1-3 62% of the rms force at 300 K isn't harmonic, so its values at that temperature and above are rough. For Li in F1-3 43% of the rms force isn't harmonic at 100 K, so that element's motion is rough from there. No separate long-range electric term is added to the phonons, so the splitting of longitudinal from transverse optical modes is missing at Γ and rough near it.

## Local structure and the atoms' vibrations of polymorph F1-3

The phonons here are calculated in the learned interatomic potential that was used for the structure search.

Total scattering and X-ray absorption fine structure see distances between atoms, blurred by vibration. Neighbours tend to move together, so the blur is less than their separate motions would give. For two atoms joined by the unit vector d, the mean square relative displacement is σ² = d·U₁·d + d·U₂·d − 2⟨(d·u₁)(d·u₂)⟩, where U is an atom's own mean square displacement and the last term is summed over all the phonons with their phases.

### Polymorph F1-3

The phonons are the learned potential's, from a supercell of 1680 atoms and a mesh of 8×6×6 wave vectors. Distances are those of its static structure, with no thermal expansion.

#### Near contacts

Each row is a set of contacts that symmetry makes equal, in the first shell of its two elements. Two elements are listed if their shortest distance is within 1.25 times the larger of their nearest-neighbour distances. A shell ends at the widest gap in their distances that begins within 1.35 times the shortest. σ² is in Å². The last column is the share of the two atoms' separate motion at 300 K that their moving together removes.

| Pair | Length (Å) | In the primitive cell | σ² at 20 K | σ² at 100 K | σ² at 200 K | σ² at 300 K | σ² at 450 K | σ² at 600 K | Correlation |
| --- | --- | --- | --- | --- | --- | --- | --- | --- | --- |
| Li–Br | 2.545 | 1 | 0.0095 | 0.0104 | 0.0137 | 0.0182 | 0.0257 | 0.0335 | 65% |
| Li–Br | 2.550 | 1 | 0.0096 | 0.0105 | 0.0140 | 0.0186 | 0.0262 | 0.0342 | 67% |
| Li–Br | 2.553 | 1 | 0.0098 | 0.0108 | 0.0145 | 0.0194 | 0.0274 | 0.0358 | 65% |
| Li–Br | 2.560 | 1 | 0.0093 | 0.0108 | 0.0148 | 0.0198 | 0.0281 | 0.0366 | 67% |
| Li–Br | 2.569 | 1 | 0.0097 | 0.0107 | 0.0144 | 0.0192 | 0.0271 | 0.0353 | 72% |
| Li–Br | 2.573 | 1 | 0.0109 | 0.0121 | 0.0166 | 0.0225 | 0.0321 | 0.0420 | 61% |
| Li–Br | 2.577 | 1 | 0.0109 | 0.0122 | 0.0169 | 0.0229 | 0.0326 | 0.0426 | 63% |
| Li–Br | 2.585 | 1 | 0.0114 | 0.0130 | 0.0183 | 0.0250 | 0.0358 | 0.0469 | 65% |
| Li–Br | 2.585 | 1 | 0.0103 | 0.0127 | 0.0183 | 0.0250 | 0.0359 | 0.0470 | 61% |
| Li–Br | 2.599 | 1 | 0.0120 | 0.0139 | 0.0200 | 0.0275 | 0.0396 | 0.0519 | 71% |
| Li–Br | 2.603 | 1 | 0.0108 | 0.0126 | 0.0178 | 0.0242 | 0.0347 | 0.0454 | 54% |
| Li–Br | 2.619 | 1 | 0.0100 | 0.0123 | 0.0175 | 0.0239 | 0.0341 | 0.0447 | 56% |
| Li–Br | 2.628 | 1 | 0.0110 | 0.0127 | 0.0179 | 0.0244 | 0.0349 | 0.0457 | 52% |
| Li–Br | 2.635 | 1 | 0.0113 | 0.0134 | 0.0194 | 0.0266 | 0.0382 | 0.0502 | 52% |
| Li–Br | 2.635 | 1 | 0.0104 | 0.0123 | 0.0173 | 0.0236 | 0.0337 | 0.0441 | 53% |
| Li–Br | 2.641 | 1 | 0.0123 | 0.0144 | 0.0209 | 0.0289 | 0.0417 | 0.0548 | 59% |
| Li–Br | 2.643 | 1 | 0.0137 | 0.0166 | 0.0252 | 0.0353 | 0.0513 | 0.0675 | 51% |
| Li–Br | 2.650 | 1 | 0.0125 | 0.0148 | 0.0217 | 0.0301 | 0.0434 | 0.0571 | 50% |
| Li–Br | 2.654 | 1 | 0.0144 | 0.0182 | 0.0282 | 0.0398 | 0.0580 | 0.0765 | 65% |
| Li–Br | 2.661 | 1 | 0.0114 | 0.0139 | 0.0204 | 0.0281 | 0.0404 | 0.0531 | 44% |
| Li–Br | 2.679 | 1 | 0.0116 | 0.0148 | 0.0222 | 0.0309 | 0.0447 | 0.0587 | 49% |
| Li–Br | 2.680 | 1 | 0.0124 | 0.0151 | 0.0223 | 0.0310 | 0.0448 | 0.0589 | 55% |
| Li–Br | 2.693 | 1 | 0.0153 | 0.0194 | 0.0306 | 0.0434 | 0.0633 | 0.0836 | 44% |
| Li–Br | 2.707 | 1 | 0.0144 | 0.0180 | 0.0279 | 0.0393 | 0.0572 | 0.0755 | 50% |
| Li–Br | 2.710 | 1 | 0.0135 | 0.0186 | 0.0294 | 0.0417 | 0.0608 | 0.0802 | 40% |
| Li–Br | 2.717 | 1 | 0.0197 | 0.0305 | 0.0524 | 0.0761 | 0.1124 | 0.1490 | 37% |
| Li–Br | 2.718 | 1 | 0.0122 | 0.0156 | 0.0237 | 0.0331 | 0.0479 | 0.0631 | 39% |
| Li–Br | 2.792 | 1 | 0.0159 | 0.0226 | 0.0370 | 0.0529 | 0.0777 | 0.1028 | 27% |
| Li–Br | 2.796 | 1 | 0.0146 | 0.0205 | 0.0331 | 0.0471 | 0.0689 | 0.0911 | 21% |
| Li–Br | 2.812 | 1 | 0.0151 | 0.0228 | 0.0377 | 0.0541 | 0.0794 | 0.1051 | 26% |
| Li–Br | 2.814 | 1 | 0.0272 | 0.0537 | 0.0986 | 0.1454 | 0.2163 | 0.2876 | 14% |
| Li–Br | 2.935 | 1 | 0.0172 | 0.0311 | 0.0544 | 0.0791 | 0.1169 | 0.1551 | −4% |
| Li–Br | 3.043 | 1 | 0.0184 | 0.0370 | 0.0660 | 0.0964 | 0.1429 | 0.1898 | −4% |
| Li–Br | 3.070 | 1 | 0.0224 | 0.0476 | 0.0868 | 0.1276 | 0.1897 | 0.2522 | −19% |
| Li–Br | 3.105 | 1 | 0.0336 | 0.0797 | 0.1504 | 0.2231 | 0.3329 | 0.4430 | −28% |
| Li–Br | 3.146 | 1 | 0.0280 | 0.0616 | 0.1145 | 0.1692 | 0.2520 | 0.3352 | −27% |
| Li–Br | 3.174 | 1 | 0.0187 | 0.0314 | 0.0545 | 0.0792 | 0.1171 | 0.1553 | 1% |
| Na–Cu | 3.316 | 1 | 0.0080 | 0.0135 | 0.0237 | 0.0346 | 0.0513 | 0.0680 | 36% |
| Na–Cu | 3.384 | 1 | 0.0083 | 0.0148 | 0.0263 | 0.0385 | 0.0571 | 0.0758 | 37% |
| Na–Cu | 3.412 | 1 | 0.0082 | 0.0152 | 0.0271 | 0.0397 | 0.0588 | 0.0781 | 34% |
| Na–Cu | 3.508 | 1 | 0.0086 | 0.0164 | 0.0295 | 0.0432 | 0.0642 | 0.0853 | 30% |
| Na–Cu | 3.625 | 1 | 0.0092 | 0.0181 | 0.0330 | 0.0486 | 0.0722 | 0.0959 | 27% |
| Na–Cu | 3.630 | 1 | 0.0084 | 0.0150 | 0.0266 | 0.0390 | 0.0578 | 0.0768 | 31% |
| Na–Cu | 3.743 | 1 | 0.0125 | 0.0299 | 0.0564 | 0.0837 | 0.1248 | 0.1661 | 24% |
| Na–Cu | 3.871 | 1 | 0.0095 | 0.0193 | 0.0354 | 0.0521 | 0.0775 | 0.1030 | 31% |
| Na–Br | 2.774 | 1 | 0.0050 | 0.0061 | 0.0092 | 0.0130 | 0.0188 | 0.0248 | 70% |
| Na–Br | 2.826 | 1 | 0.0052 | 0.0067 | 0.0105 | 0.0149 | 0.0217 | 0.0286 | 66% |
| Na–Br | 2.826 | 1 | 0.0054 | 0.0071 | 0.0112 | 0.0159 | 0.0232 | 0.0307 | 67% |
| Na–Br | 2.838 | 1 | 0.0055 | 0.0073 | 0.0116 | 0.0165 | 0.0241 | 0.0318 | 63% |
| Na–Br | 2.853 | 1 | 0.0055 | 0.0073 | 0.0116 | 0.0165 | 0.0241 | 0.0319 | 66% |
| Na–Br | 2.861 | 1 | 0.0058 | 0.0076 | 0.0122 | 0.0174 | 0.0255 | 0.0337 | 61% |
| Na–Br | 2.871 | 1 | 0.0060 | 0.0082 | 0.0134 | 0.0193 | 0.0283 | 0.0374 | 67% |
| Na–Br | 2.874 | 1 | 0.0061 | 0.0080 | 0.0129 | 0.0185 | 0.0271 | 0.0359 | 67% |
| Na–Br | 2.876 | 1 | 0.0061 | 0.0081 | 0.0131 | 0.0188 | 0.0275 | 0.0364 | 64% |
| Na–Br | 2.876 | 1 | 0.0064 | 0.0087 | 0.0143 | 0.0205 | 0.0301 | 0.0398 | 62% |
| Na–Br | 2.888 | 1 | 0.0061 | 0.0082 | 0.0133 | 0.0190 | 0.0279 | 0.0370 | 64% |
| Na–Br | 2.890 | 1 | 0.0060 | 0.0083 | 0.0135 | 0.0194 | 0.0285 | 0.0377 | 64% |
| Na–Br | 2.898 | 1 | 0.0062 | 0.0085 | 0.0140 | 0.0201 | 0.0295 | 0.0390 | 59% |
| Na–Br | 2.899 | 1 | 0.0062 | 0.0088 | 0.0145 | 0.0208 | 0.0306 | 0.0405 | 58% |
| Na–Br | 2.903 | 1 | 0.0064 | 0.0087 | 0.0144 | 0.0207 | 0.0304 | 0.0402 | 58% |
| Na–Br | 2.903 | 1 | 0.0063 | 0.0087 | 0.0144 | 0.0207 | 0.0304 | 0.0403 | 56% |
| Na–Br | 2.911 | 1 | 0.0067 | 0.0094 | 0.0157 | 0.0227 | 0.0334 | 0.0442 | 56% |
| Na–Br | 2.912 | 1 | 0.0062 | 0.0086 | 0.0141 | 0.0202 | 0.0297 | 0.0394 | 59% |
| Na–Br | 2.917 | 1 | 0.0070 | 0.0099 | 0.0167 | 0.0241 | 0.0355 | 0.0470 | 57% |
| Na–Br | 2.919 | 1 | 0.0066 | 0.0093 | 0.0155 | 0.0223 | 0.0328 | 0.0434 | 64% |
| Na–Br | 2.921 | 1 | 0.0065 | 0.0091 | 0.0151 | 0.0218 | 0.0321 | 0.0425 | 58% |
| Na–Br | 2.930 | 1 | 0.0068 | 0.0096 | 0.0160 | 0.0231 | 0.0340 | 0.0451 | 60% |
| Na–Br | 2.932 | 1 | 0.0072 | 0.0103 | 0.0174 | 0.0251 | 0.0371 | 0.0492 | 53% |
| Na–Br | 2.936 | 1 | 0.0073 | 0.0108 | 0.0184 | 0.0267 | 0.0395 | 0.0523 | 52% |
| Na–Br | 2.938 | 1 | 0.0063 | 0.0094 | 0.0158 | 0.0229 | 0.0337 | 0.0446 | 56% |
| Na–Br | 2.940 | 1 | 0.0067 | 0.0099 | 0.0168 | 0.0242 | 0.0357 | 0.0473 | 55% |
| Na–Br | 2.944 | 1 | 0.0070 | 0.0100 | 0.0170 | 0.0245 | 0.0362 | 0.0480 | 60% |
| Na–Br | 2.945 | 1 | 0.0067 | 0.0097 | 0.0163 | 0.0236 | 0.0347 | 0.0460 | 52% |
| Na–Br | 2.948 | 1 | 0.0069 | 0.0102 | 0.0173 | 0.0251 | 0.0370 | 0.0490 | 55% |
| Na–Br | 2.953 | 1 | 0.0071 | 0.0104 | 0.0178 | 0.0257 | 0.0379 | 0.0503 | 54% |
| Na–Br | 2.959 | 1 | 0.0067 | 0.0098 | 0.0164 | 0.0237 | 0.0350 | 0.0464 | 52% |
| Na–Br | 2.960 | 1 | 0.0071 | 0.0106 | 0.0181 | 0.0263 | 0.0388 | 0.0515 | 48% |
| Na–Br | 2.980 | 1 | 0.0073 | 0.0113 | 0.0195 | 0.0283 | 0.0418 | 0.0554 | 50% |
| Na–Br | 2.982 | 1 | 0.0076 | 0.0115 | 0.0199 | 0.0290 | 0.0429 | 0.0569 | 51% |
| Na–Br | 2.986 | 1 | 0.0075 | 0.0115 | 0.0199 | 0.0289 | 0.0427 | 0.0566 | 48% |
| Na–Br | 2.990 | 1 | 0.0081 | 0.0129 | 0.0227 | 0.0331 | 0.0490 | 0.0651 | 43% |
| Na–Br | 2.994 | 1 | 0.0084 | 0.0138 | 0.0245 | 0.0358 | 0.0531 | 0.0705 | 47% |
| Na–Br | 2.996 | 1 | 0.0086 | 0.0138 | 0.0245 | 0.0358 | 0.0530 | 0.0704 | 53% |
| Na–Br | 2.999 | 1 | 0.0077 | 0.0121 | 0.0211 | 0.0308 | 0.0456 | 0.0605 | 46% |
| Na–Br | 3.010 | 1 | 0.0073 | 0.0111 | 0.0191 | 0.0277 | 0.0409 | 0.0543 | 51% |
| Na–Br | 3.011 | 1 | 0.0078 | 0.0123 | 0.0215 | 0.0313 | 0.0463 | 0.0614 | 50% |
| Na–Br | 3.030 | 1 | 0.0083 | 0.0133 | 0.0235 | 0.0343 | 0.0508 | 0.0674 | 39% |
| Na–Br | 3.031 | 1 | 0.0080 | 0.0131 | 0.0231 | 0.0337 | 0.0499 | 0.0662 | 38% |
| Na–Br | 3.044 | 1 | 0.0080 | 0.0125 | 0.0219 | 0.0320 | 0.0473 | 0.0628 | 42% |
| Na–Br | 3.055 | 1 | 0.0080 | 0.0134 | 0.0237 | 0.0346 | 0.0513 | 0.0682 | 45% |
| Na–Br | 3.071 | 1 | 0.0089 | 0.0157 | 0.0281 | 0.0413 | 0.0613 | 0.0814 | 42% |
| Na–Br | 3.072 | 1 | 0.0085 | 0.0149 | 0.0266 | 0.0390 | 0.0578 | 0.0768 | 33% |
| Na–Br | 3.087 | 1 | 0.0086 | 0.0148 | 0.0263 | 0.0386 | 0.0573 | 0.0761 | 33% |
| Cu–Cu | 2.414 | 1 | 0.0027 | 0.0034 | 0.0051 | 0.0072 | 0.0104 | 0.0137 | 84% |
| Ga–Cu | 2.349 | 1 | 0.0023 | 0.0028 | 0.0041 | 0.0056 | 0.0081 | 0.0106 | 86% |
| Ga–Cu | 2.367 | 1 | 0.0026 | 0.0033 | 0.0051 | 0.0072 | 0.0104 | 0.0137 | 83% |
| Ga–Cu | 2.371 | 1 | 0.0025 | 0.0030 | 0.0046 | 0.0064 | 0.0093 | 0.0122 | 86% |
| Ga–Cu | 2.434 | 1 | 0.0027 | 0.0035 | 0.0054 | 0.0077 | 0.0112 | 0.0147 | 78% |
| Ga–Cu | 2.441 | 1 | 0.0034 | 0.0054 | 0.0093 | 0.0134 | 0.0198 | 0.0262 | 80% |
| Cu–Br | 2.338 | 1 | 0.0023 | 0.0029 | 0.0044 | 0.0061 | 0.0089 | 0.0117 | 92% |
| Cu–Br | 2.347 | 1 | 0.0025 | 0.0034 | 0.0053 | 0.0075 | 0.0110 | 0.0145 | 89% |
| Cu–Br | 2.362 | 1 | 0.0023 | 0.0027 | 0.0040 | 0.0056 | 0.0081 | 0.0106 | 86% |
| Cu–Br | 2.372 | 1 | 0.0025 | 0.0030 | 0.0046 | 0.0064 | 0.0093 | 0.0122 | 88% |
| Cu–Br | 2.425 | 1 | 0.0032 | 0.0050 | 0.0084 | 0.0122 | 0.0180 | 0.0238 | 86% |
| Cu–Br | 2.426 | 1 | 0.0031 | 0.0046 | 0.0077 | 0.0110 | 0.0162 | 0.0215 | 78% |
| Cu–Br | 2.434 | 1 | 0.0028 | 0.0037 | 0.0058 | 0.0083 | 0.0122 | 0.0161 | 77% |
| Cu–Br | 2.446 | 1 | 0.0033 | 0.0048 | 0.0081 | 0.0117 | 0.0173 | 0.0229 | 78% |
| Cu–Br | 2.452 | 1 | 0.0036 | 0.0058 | 0.0101 | 0.0147 | 0.0218 | 0.0289 | 75% |
| Cu–Br | 2.453 | 1 | 0.0034 | 0.0049 | 0.0083 | 0.0119 | 0.0176 | 0.0233 | 82% |
| Cu–Br | 2.456 | 1 | 0.0035 | 0.0055 | 0.0093 | 0.0136 | 0.0200 | 0.0266 | 75% |
| Cu–Br | 2.459 | 1 | 0.0033 | 0.0046 | 0.0076 | 0.0110 | 0.0162 | 0.0215 | 79% |
| Cu–Br | 2.460 | 1 | 0.0031 | 0.0040 | 0.0064 | 0.0092 | 0.0135 | 0.0178 | 79% |
| Cu–Br | 2.465 | 1 | 0.0032 | 0.0043 | 0.0070 | 0.0100 | 0.0147 | 0.0195 | 81% |
| Cu–Br | 2.511 | 1 | 0.0042 | 0.0072 | 0.0129 | 0.0188 | 0.0279 | 0.0371 | 77% |
| Cu–Br | 2.527 | 1 | 0.0042 | 0.0072 | 0.0127 | 0.0186 | 0.0276 | 0.0367 | 71% |
| Cu–Br | 2.535 | 1 | 0.0054 | 0.0117 | 0.0219 | 0.0324 | 0.0482 | 0.0642 | 73% |
| Cu–Br | 2.537 | 1 | 0.0048 | 0.0089 | 0.0163 | 0.0239 | 0.0356 | 0.0473 | 67% |
| Cu–Br | 2.543 | 1 | 0.0043 | 0.0071 | 0.0125 | 0.0183 | 0.0272 | 0.0361 | 70% |
| Cu–Br | 2.544 | 1 | 0.0050 | 0.0098 | 0.0180 | 0.0265 | 0.0394 | 0.0524 | 65% |
| Cu–Br | 2.559 | 1 | 0.0051 | 0.0104 | 0.0192 | 0.0284 | 0.0422 | 0.0561 | 58% |
| Cu–Br | 2.561 | 1 | 0.0049 | 0.0093 | 0.0169 | 0.0250 | 0.0371 | 0.0493 | 64% |
| Cu–Br | 2.570 | 1 | 0.0071 | 0.0189 | 0.0361 | 0.0536 | 0.0802 | 0.1067 | 65% |
| Cu–Br | 2.573 | 1 | 0.0053 | 0.0107 | 0.0199 | 0.0293 | 0.0437 | 0.0581 | 59% |
| Cu–Br | 2.736 | 1 | 0.0083 | 0.0235 | 0.0453 | 0.0675 | 0.1010 | 0.1345 | 11% |
| Cu–Br | 2.880 | 1 | 0.0076 | 0.0196 | 0.0376 | 0.0559 | 0.0835 | 0.1112 | 24% |
| Ga–Br | 2.464 | 1 | 0.0023 | 0.0028 | 0.0043 | 0.0060 | 0.0088 | 0.0116 | 85% |
| Ga–Br | 2.522 | 1 | 0.0026 | 0.0034 | 0.0055 | 0.0078 | 0.0114 | 0.0151 | 80% |
| Ga–Br | 2.547 | 1 | 0.0029 | 0.0040 | 0.0066 | 0.0094 | 0.0138 | 0.0183 | 78% |
| Ga–Br | 2.548 | 1 | 0.0030 | 0.0041 | 0.0068 | 0.0098 | 0.0144 | 0.0191 | 77% |
| Ga–Br | 2.581 | 1 | 0.0030 | 0.0040 | 0.0066 | 0.0095 | 0.0139 | 0.0184 | 74% |
| Ga–Br | 2.640 | 1 | 0.0034 | 0.0049 | 0.0083 | 0.0120 | 0.0177 | 0.0234 | 77% |
| Ga–Br | 2.645 | 1 | 0.0033 | 0.0049 | 0.0083 | 0.0120 | 0.0177 | 0.0235 | 79% |
| Ga–Br | 2.648 | 1 | 0.0037 | 0.0059 | 0.0103 | 0.0150 | 0.0222 | 0.0295 | 70% |
| Ga–Br | 2.682 | 1 | 0.0038 | 0.0062 | 0.0109 | 0.0159 | 0.0236 | 0.0313 | 65% |
| Ga–Br | 2.691 | 1 | 0.0040 | 0.0073 | 0.0131 | 0.0192 | 0.0284 | 0.0378 | 63% |

Where a shell is narrow, a measurement sees its thermal σ² and the static variance of its lengths added together. By kind, and split at any gap of over 0.2 Å, these are:

| Pair | Contacts in the primitive cell | Mean length (Å) | Static variance (Å²) | Thermal σ² at 20 K (Å²) | At 300 K | Range of lengths (Å) | Range of σ² at 300 K |
| --- | --- | --- | --- | --- | --- | --- | --- |
| Li–Br | 37 | 2.720 | 0.0309 | 0.0144 | 0.0506 | 2.545 to 3.174 | 0.0182 to 0.2231 |
| Na–Cu | 8 | 3.561 | 0.0318 | 0.0091 | 0.0474 | 3.316 to 3.871 | 0.0346 to 0.0837 |
| Na–Br | 48 | 2.941 | 0.0049 | 0.0069 | 0.0252 | 2.774 to 3.087 | 0.0130 to 0.0413 |
| Cu–Cu | 1 | 2.414 | 0.0000 | 0.0027 | 0.0072 | 2.414 to 2.414 | 0.0072 to 0.0072 |
| Ga–Cu | 5 | 2.392 | 0.0014 | 0.0027 | 0.0080 | 2.349 to 2.441 | 0.0056 to 0.0134 |
| Cu–Br | 26 | 2.499 | 0.0130 | 0.0042 | 0.0207 | 2.338 to 2.880 | 0.0056 to 0.0675 |
| Ga–Br | 10 | 2.597 | 0.0051 | 0.0032 | 0.0117 | 2.464 to 2.691 | 0.0060 to 0.0192 |

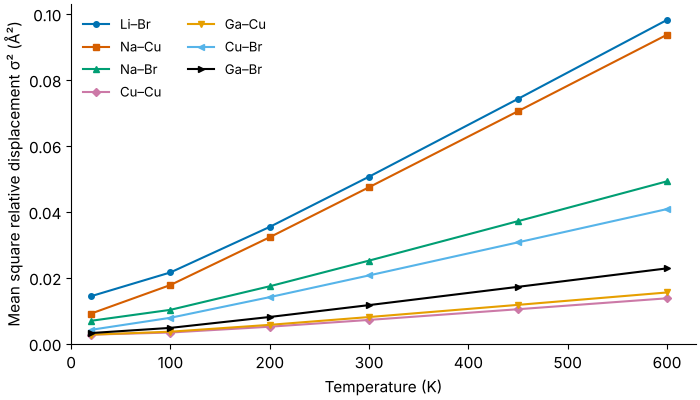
The mean σ² of each kind of near contact in F1-3. A stiff bond has a small value that rises slowly.

#### Pair distribution

Every pair within 13.5 Å adds a Gaussian of variance σ² at its distance. With ρᵢⱼ(r) the pairs of two elements per Å and per atom, each counted from both of its atoms, ρ the atoms per Å³ and w an element's weight, G(r) = Σ wᵢ·wⱼ·ρᵢⱼ(r)/(⟨w⟩²·r) − 4πr·ρ. Here ρ = 1/24.804. For X-rays w is taken as the atomic number, and for neutrons it is the natural element's scattering length in pymatgen's table. That length is negative for Li, whose pairs with the other elements give negative peaks. At 300 K, in 1/Å²:

| r (Å) | X-rays | neutrons |
| --- | --- | --- |
| 1.20 | −0.61 | −0.61 |
| 1.30 | −0.66 | −0.66 |
| 1.40 | −0.71 | −0.71 |
| 1.50 | −0.76 | −0.76 |
| 1.60 | −0.81 | −0.81 |
| 1.70 | −0.86 | −0.86 |
| 1.80 | −0.91 | −0.91 |
| 1.90 | −0.96 | −0.96 |
| 2.00 | −1.01 | −1.01 |
| 2.10 | −1.03 | −1.04 |
| 2.20 | −0.87 | −0.84 |
| 2.30 | −0.04 | 0.17 |
| 2.40 | 0.85 | 1.13 |
| 2.50 | 0.80 | 0.79 |
| 2.60 | 0.32 | 0.08 |
| 2.70 | −0.04 | −0.22 |
| 2.80 | −0.12 | −0.06 |
| 2.90 | −0.11 | 0.12 |
| 3.00 | −0.26 | 0.00 |
| 3.10 | −0.54 | −0.34 |
| 3.20 | −0.81 | −0.67 |
| 3.30 | −0.98 | −0.87 |
| 3.40 | −0.96 | −0.87 |
| 3.50 | −0.61 | −0.55 |
| 3.60 | 0.18 | 0.17 |
| 3.70 | 1.23 | 1.13 |
| 3.80 | 2.08 | 1.91 |
| 3.90 | 2.37 | 2.19 |
| 4.00 | 2.13 | 1.99 |
| 4.10 | 1.60 | 1.53 |
| 4.20 | 1.05 | 1.02 |
| 4.30 | 0.62 | 0.60 |
| 4.40 | 0.28 | 0.27 |
| 4.50 | 0.00 | 0.00 |
| 4.60 | −0.26 | −0.25 |
| 4.70 | −0.50 | −0.47 |
| 4.80 | −0.67 | −0.62 |
| 4.90 | −0.78 | −0.73 |
| 5.00 | −0.87 | −0.81 |
| 5.10 | −0.96 | −0.90 |
| 5.20 | −1.05 | −0.99 |
| 5.30 | −1.13 | −1.06 |
| 5.40 | −1.16 | −1.09 |
| 5.50 | −1.11 | −1.04 |
| 5.60 | −0.96 | −0.90 |
| 5.70 | −0.73 | −0.68 |
| 5.80 | −0.45 | −0.43 |
| 5.90 | −0.16 | −0.16 |
| 6.00 | 0.12 | 0.11 |
| 6.10 | 0.40 | 0.40 |
| 6.20 | 0.66 | 0.67 |
| 6.30 | 0.85 | 0.87 |
| 6.40 | 0.94 | 0.97 |
| 6.50 | 0.96 | 0.99 |
| 6.60 | 0.97 | 0.98 |
| 6.70 | 0.97 | 0.94 |
| 6.80 | 0.93 | 0.85 |
| 6.90 | 0.82 | 0.72 |
| 7.00 | 0.65 | 0.53 |
| 7.10 | 0.43 | 0.30 |
| 7.20 | 0.18 | 0.04 |
| 7.30 | −0.08 | −0.21 |
| 7.40 | −0.32 | −0.44 |
| 7.50 | −0.49 | −0.60 |
| 7.60 | −0.60 | −0.71 |
| 7.70 | −0.67 | −0.75 |
| 7.80 | −0.70 | −0.76 |
| 7.90 | −0.71 | −0.73 |
| 8.00 | −0.68 | −0.66 |

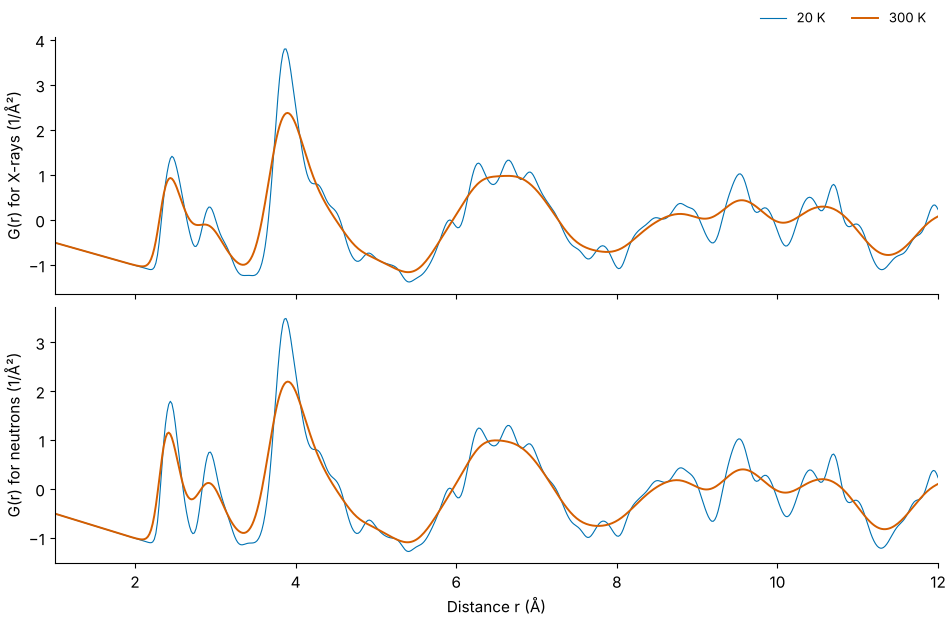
The reduced pair distribution function of F1-3 at 20 and 300 K, weighted for X-rays and for neutrons. The peaks' widths come from harmonic vibration alone, with no instrument's blur.

#### Kinetic energies and isotopes

An atom's kinetic energy K is half of its share of every mode's energy, and its mean force constant is its mass times its mean square angular frequency. K exceeds the classical 3kT/2 by an amount that, when hot, goes as the force constant over the mass, so among one element's sites the stiffest draws the heavy isotopes most. Modes too soft to count elsewhere are given their classical energy here. For a nominal isotope one unit heavier than the element's mean mass m, whether or not it has one, ln β = (K/kT − 3/2)/(m + 1), to first order in the mass. For the first site below at 300 K that is (42.366/25.852 − 1.5)/(6.94 + 1) = 17.48×10⁻³. Between two phases at equilibrium the difference of their 1000 ln β is the vibrational part of the fractionation, per thousand. In the heaviest elements the nucleus's size matters more.

| Element | Atoms | Nearest neighbour (Å) | K at 20 K (meV) | K at 300 K | K at 600 K | Force constant (N/m) | 1000 ln β at 300 K | At 600 K |
| --- | --- | --- | --- | --- | --- | --- | --- | --- |
| Li | 1 | 2.635 | 19.944 | 42.366 | 79.381 | 20 | 17.48 | 4.44 |
| Li | 1 | 2.545 | 25.020 | 44.358 | 80.417 | 32 | 27.18 | 6.97 |
| Li | 1 | 2.585 | 18.953 | 42.100 | 79.244 | 19 | 16.18 | 4.11 |
| Li | 1 | 2.585 | 21.960 | 43.084 | 79.752 | 24 | 20.98 | 5.35 |
| Li | 1 | 2.628 | 18.999 | 42.206 | 79.301 | 19 | 16.70 | 4.25 |
| Li | 1 | 2.560 | 23.144 | 43.593 | 80.018 | 27 | 23.46 | 6.00 |
| Li | 1 | 2.573 | 22.876 | 43.350 | 79.887 | 26 | 22.27 | 5.68 |
| Na | 1 | 2.861 | 13.633 | 40.489 | 78.419 | 32 | 2.76 | 0.70 |
| Na | 1 | 2.874 | 14.610 | 40.717 | 78.534 | 36 | 3.13 | 0.79 |
| Na | 1 | 2.871 | 14.108 | 40.605 | 78.478 | 34 | 2.95 | 0.74 |
| Na | 1 | 2.826 | 13.144 | 40.401 | 78.375 | 30 | 2.62 | 0.66 |
| Na | 1 | 2.888 | 13.593 | 40.470 | 78.409 | 31 | 2.73 | 0.69 |
| Na | 1 | 2.774 | 14.604 | 40.747 | 78.550 | 36 | 3.17 | 0.80 |
| Na | 1 | 2.953 | 11.356 | 39.963 | 78.152 | 22 | 1.91 | 0.48 |
| Na | 1 | 2.826 | 13.836 | 40.581 | 78.466 | 33 | 2.91 | 0.73 |
| Cu | 1 | 2.338 | 9.152 | 39.930 | 78.140 | 59 | 0.69 | 0.18 |
| Cu | 1 | 2.372 | 8.530 | 39.697 | 78.020 | 47 | 0.55 | 0.14 |
| Cu | 1 | 2.362 | 10.996 | 40.220 | 78.287 | 74 | 0.86 | 0.22 |
| Cu | 1 | 2.367 | 10.138 | 39.882 | 78.113 | 56 | 0.66 | 0.17 |
| Cu | 1 | 2.426 | 8.342 | 39.568 | 77.954 | 40 | 0.47 | 0.12 |
| Cu | 1 | 2.349 | 13.007 | 40.620 | 78.489 | 94 | 1.10 | 0.28 |
| Cu | 1 | 2.446 | 8.418 | 39.554 | 77.947 | 39 | 0.47 | 0.12 |
| Cu | 1 | 2.453 | 8.442 | 39.546 | 77.942 | 39 | 0.46 | 0.12 |
| Ga | 1 | 2.367 | 11.265 | 40.250 | 78.301 | 83 | 0.80 | 0.20 |
| Ga | 1 | 2.949 | 6.131 | 39.150 | 77.743 | 21 | 0.20 | 0.05 |
| Ga | 1 | 2.441 | 10.265 | 39.939 | 78.142 | 65 | 0.63 | 0.16 |
| Ga | 1 | 2.954 | 6.603 | 39.209 | 77.772 | 24 | 0.24 | 0.06 |
| Ga | 1 | 2.349 | 11.785 | 40.327 | 78.340 | 87 | 0.85 | 0.21 |
| Ga | 1 | 2.883 | 6.740 | 39.224 | 77.780 | 25 | 0.24 | 0.06 |
| Ga | 1 | 2.371 | 14.032 | 40.879 | 78.621 | 118 | 1.15 | 0.29 |
| Br | 1 | 2.573 | 8.054 | 39.424 | 77.881 | 41 | 0.31 | 0.08 |
| Br | 1 | 2.545 | 8.658 | 39.552 | 77.946 | 50 | 0.37 | 0.09 |
| Br | 1 | 2.553 | 8.569 | 39.540 | 77.939 | 49 | 0.36 | 0.09 |
| Br | 1 | 2.453 | 9.457 | 39.686 | 78.013 | 58 | 0.43 | 0.11 |
| Br | 1 | 2.452 | 8.559 | 39.527 | 77.932 | 48 | 0.36 | 0.09 |
| Br | 1 | 2.535 | 8.772 | 39.545 | 77.942 | 49 | 0.37 | 0.09 |
| Br | 1 | 2.465 | 9.076 | 39.596 | 77.967 | 52 | 0.39 | 0.10 |
| Br | 1 | 2.573 | 8.743 | 39.558 | 77.948 | 50 | 0.37 | 0.09 |
| Br | 1 | 2.426 | 8.579 | 39.549 | 77.944 | 49 | 0.37 | 0.09 |
| Br | 1 | 2.577 | 8.032 | 39.417 | 77.877 | 41 | 0.31 | 0.08 |
| Br | 1 | 2.547 | 8.073 | 39.447 | 77.893 | 43 | 0.32 | 0.08 |
| Br | 1 | 2.585 | 7.906 | 39.426 | 77.882 | 41 | 0.31 | 0.08 |
| Br | 1 | 2.559 | 8.616 | 39.511 | 77.925 | 47 | 0.35 | 0.09 |
| Br | 1 | 2.456 | 8.380 | 39.518 | 77.928 | 47 | 0.35 | 0.09 |
| Br | 1 | 2.425 | 9.484 | 39.709 | 78.024 | 59 | 0.44 | 0.11 |
| Br | 1 | 2.338 | 10.427 | 40.072 | 78.210 | 83 | 0.62 | 0.16 |
| Br | 1 | 2.460 | 9.674 | 39.710 | 78.025 | 59 | 0.45 | 0.11 |
| Br | 1 | 2.372 | 10.050 | 39.815 | 78.078 | 66 | 0.50 | 0.12 |
| Br | 1 | 2.693 | 8.083 | 39.394 | 77.865 | 39 | 0.29 | 0.07 |
| Br | 1 | 2.543 | 8.950 | 39.579 | 77.959 | 51 | 0.38 | 0.10 |
| Br | 1 | 2.628 | 8.278 | 39.452 | 77.895 | 43 | 0.32 | 0.08 |
| Br | 1 | 2.710 | 7.776 | 39.369 | 77.853 | 38 | 0.28 | 0.07 |
| Br | 1 | 2.560 | 8.104 | 39.440 | 77.889 | 42 | 0.32 | 0.08 |
| Br | 1 | 2.347 | 9.060 | 39.671 | 78.006 | 57 | 0.43 | 0.11 |
| Br | 1 | 2.434 | 9.381 | 39.679 | 78.009 | 58 | 0.43 | 0.11 |
| Br | 1 | 2.537 | 8.951 | 39.592 | 77.965 | 52 | 0.39 | 0.10 |
| Br | 1 | 2.446 | 9.365 | 39.698 | 78.019 | 59 | 0.44 | 0.11 |
| Br | 1 | 2.522 | 8.175 | 39.489 | 77.914 | 45 | 0.34 | 0.09 |
| Br | 1 | 2.464 | 9.552 | 39.741 | 78.042 | 62 | 0.46 | 0.12 |
| Br | 1 | 2.585 | 8.333 | 39.476 | 77.907 | 45 | 0.33 | 0.08 |

### Limits

As a test, six supercells were drawn from the harmonic phonons' own distribution of displacements, with zero-point motion. This is the rms force that the harmonic constants miss in them, as a share of the whole, at the first of 100, 300 and 600 K where it passes 40%. The test's supercell is smaller than the phonons', and has harmonic constants of its own. A large share need not shift an element's mean frequency much.

| T (K) | All atoms of F1-3 | Li | Na | Cu | Ga | Br |
| --- | --- | --- | --- | --- | --- | --- |
| 100 | 35% | 43% | 26% | 42% | 27% | 33% |
| 300 | 62% | 78% | 46% | 68% | 50% | 60% |

The motion is harmonic, so the peaks are symmetric. These values have no error bar of their own. For these phonons DFT's structure of F1-3 was relaxed afresh in the learned potential, which changed it by 1.2% in volume and up to 0.68 Å in an atom's place. The phonons are those of the result, which can differ from the search's structure too. In F1-3 62% of the rms force at 300 K isn't harmonic, so its values at that temperature and above are rough. For Li in F1-3 43% of the rms force isn't harmonic at 100 K, so that element's motion is rough from there. No separate long-range electric term is added to the phonons, so the splitting of longitudinal from transverse optical modes is missing at Γ and rough near it. The Ga–Br shell has no clear end, as the next distance after 2.691 Å is 2.810 Å.

## Optical properties of Na8Li7Ga7Cu8Br30 in polymorph F1-3

It is one ordered structure, in space group P1.

#### Set-up

The cell has 60 atoms, and these vectors in Å, which fix the axes x, y and z and all fractional coordinates: a₁ = (10.7490, 0.0372, -0.0542); a₂ = (-4.8253, 11.5943, -0.0172); a₃ = (-1.5190, -6.2049, 11.8157). The ground state is that of r²SCAN+rVV10 in VASP, at 600 eV on a 2×2×2 mesh, with 466 valence electrons.

```
       N       E                     dE             d eps       ncg     rms          rms(c)
DAV:   1    -0.672405598581E+03   -0.67241E+03   -0.36386E-03  7112   0.103E-01    0.802E-01
DAV:   2    -0.672405583458E+03    0.15123E-04   -0.24568E-04  5264   0.316E-02    0.795E-01
DAV:   3    -0.672405154508E+03    0.42895E-03   -0.58690E-05  4584   0.434E-02    0.259E-01
DAV:   4    -0.672404975077E+03    0.17943E-03   -0.70298E-05  4800   0.195E-02    0.755E-02
DAV:   5    -0.672404990150E+03   -0.15073E-04   -0.97560E-06  3648   0.158E-02
   1 F= -.67240499E+03 E0= -.67240499E+03  d E =-.283707E-18
```

Its density was then held while many empty bands were found on other meshes. ε₂ is the sum of the squared dipoles of all the vertical transitions at each energy, broadened by Gaussians of 0.1 eV, since tetrahedra need too much memory in so large a cell. This treats electrons and holes as independent, so it has no excitons, no local fields and no transitions that need a phonon. These are the optical run's main settings.

```
ENCUT = 600
NBANDS = 635
ISMEAR = 0
SIGMA = 0.1
METAGGA = R2SCAN
LUSE_VDW = True
BPARAM = 11.95
CPARAM = 0.0093
ICHARG = 11
LOPTICS = True
OMEGAMAX = 120
NEDOS = 12001
CSHIFT = 1e-06
```

#### Convergence

On the 2×2×1 mesh VASP's real part begins with the static tensor:

```
  frequency dependent      REAL DIELECTRIC FUNCTION (independent particle, no local field effects) density-density
     E(ev)        X           Y           Z
    0.000000    4.646683    4.581922    4.505735
```

On the 3×3×2 mesh VASP's real part begins with the static tensor:

```
  frequency dependent      REAL DIELECTRIC FUNCTION (independent particle, no local field effects) density-density
     E(ev)        X           Y           Z
    0.000000    4.645829    4.599448    4.589319
```

| Mesh | Distinct points | Bands | Complete to (eV) | Least direct gap (eV) | ε₁(0) along x | Along y | Along z | Mean |
| --- | --- | --- | --- | --- | --- | --- | --- | --- |
| 2×2×1 | 4 | 640 | 22.65 | 1.756 | 4.646 | 4.581 | 4.505 | 4.577 |
| 3×3×2 | 10 | 640 | 22.6 | 1.722 | 4.645 | 4.599 | 4.589 | 4.611 |

A run is complete up to its top band's lowest level, measured from the valence top. VASP rounds the number of bands up to suit its processors, so two meshes can have unlike numbers. The finer mesh is the one used from here on. As a check, the static limit was also summed directly from the dipoles at the mesh's points, as ε = 1 + (8π e²/V) Σ w r²/ΔE, where r² is the squared dipole as a mean over x, y and z, with e² = 14.400 eV Å, V = 1470.95 Å³ and w each point's weight with its spins. That gives 4.611, against 4.612 from VASP. Up to 20 eV, where both runs are complete, this sum is 4.527 on the coarser mesh and 4.561 on the finer. The table shows how this sum and the oscillator strengths build up with the transitions' energy.

| Up to (eV) | ε₁(0) so far | Electrons' worth of strength |
| --- | --- | --- |
| 2 | 1.047 | 0.18 |
| 3 | 1.367 | 2.43 |
| 4 | 1.789 | 7.84 |
| 5 | 2.156 | 15.76 |
| 6 | 2.571 | 29.24 |
| 7 | 2.943 | 45.94 |
| 8 | 3.258 | 64.85 |
| 9 | 3.580 | 89.64 |
| 10 | 3.861 | 116.69 |
| 12 | 4.229 | 163.07 |
| 14 | 4.387 | 191.11 |
| 16 | 4.470 | 210.84 |
| 18 | 4.524 | 227.30 |
| 20 | 4.561 | 241.52 |
| 22 | 4.583 | 251.86 |
| 24 | 4.596 | 259.28 |
| 26 | 4.602 | 263.13 |
| 28 | 4.603 | 264.19 |
| 30 | 4.604 | 264.98 |
| all | 4.611 | 276.44 |

A complete set of bands would give about the cell's 466 electrons, so 190 are missing, all in transitions above 22.6 eV. One electron's strength at the energy ΔE adds (4π e² ħ²/mV)/ΔE² = 0.94 eV²/ΔE² to the static permittivity. So the permittivity here is too low, by at most 190 × 0.94/22.6² = 0.35, and by less as far as those transitions lie higher.

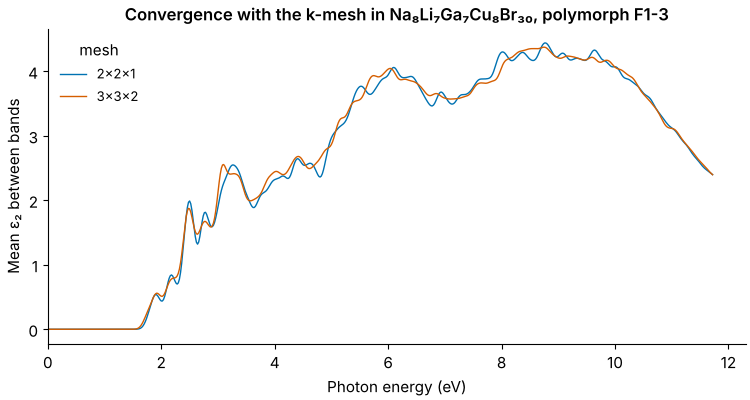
The mean ε₂ of transitions between bands on each k-mesh, as calculated, with no shift and no further smoothing.

#### The gap

The band edges were sought on the finer mesh and in a further run at the held density, at Γ and at the band edges' own points. These are VASP's levels in eV round the gap, where the edges and the least direct gap lie.

```
 k-point     1 :       0.0000    0.3333    0.5000
  band No.  band energies     occupation
    232       1.4034      2.00000
    233       1.5715      2.00000
    234       3.2930      0.00000
    235       3.8714      0.00000
 k-point     2 :       0.3333    0.0000    0.5000
  band No.  band energies     occupation
    232       1.3917      2.00000
    233       1.5394      2.00000
    234       3.2860      0.00000
    235       3.8254      0.00000
```

So r²SCAN+rVV10 has the valence top at (0, 0.333, 0.5) and the conduction bottom at (0.333, 0, 0.5), and its gap is 3.2860 − 1.5715 = 1.715 eV. The least direct gap is 1.722 eV, at (0, 0.333, 0.5).

A semilocal functional tends to make gaps too narrow, so the levels were calculated again in the hybrid HSE06. A gap needs fewer k-points than a spectrum does. It was run at 500 eV on a 2×2×1 mesh, with the band edges' own points added at no weight where the mesh lacks them. r²SCAN was run first with the same settings and no rVV10, to give the starting orbitals and a gap to compare with.

```
 k-point     3 :       0.0000    0.5000    0.0000
  band No.  band energies     occupation
    232       1.4215      2.00000
    233       1.5976      2.00000
    234       3.3622      0.00000
    235       3.8693      0.00000
 k-point     6 :       0.3333    0.0000    0.5000
  band No.  band energies     occupation
    232       1.4103      2.00000
    233       1.5602      2.00000
    234       3.3153      0.00000
    235       3.8546      0.00000
 k-point     5 :       0.0000    0.3333    0.5000
  band No.  band energies     occupation
    232       1.4223      2.00000
    233       1.5916      2.00000
    234       3.3222      0.00000
    235       3.9006      0.00000
```

Its gap is 3.3153 − 1.5976 = 1.718 eV, and its least direct gap among these few points 1.731 eV. The hybrid then took these settings and cycles.

```
ENCUT = 500
NBANDS = 256
GGA = PE
LHFCALC = True
HFSCREEN = 0.20787
PRECFOCK = Fast
```

```
       N       E                     dE             d eps       ncg     rms          rms(c)
DAV:   1    -0.223494678187E+03   -0.22349E+03   -0.63143E+00  5504   0.236E+01    0.441E+00
DAV:   2    -0.223696323578E+03   -0.20165E+00   -0.29620E+00  3472   0.976E+00    0.518E+00
DAV:   3    -0.223673997960E+03    0.22326E-01   -0.31989E-01  4912   0.378E+00    0.527E+00
DAV:   4    -0.223674945188E+03   -0.94723E-03   -0.11734E-01  4160   0.117E+00    0.443E+00
DAV:   5    -0.223672482548E+03    0.24626E-02   -0.19693E-02  3440   0.910E-01    0.342E+00
DAV:   6    -0.223672064465E+03    0.41808E-03   -0.74762E-03  3520   0.329E-01    0.273E+00
DAV:   7    -0.223671995471E+03    0.68994E-04   -0.12513E-03  2128   0.143E-01
   1 F= -.22367200E+03 E0= -.22367200E+03  d E =-.621284E-21
```

These are its levels at every point that was run.

```
 k-point     1 :       0.0000    0.0000    0.0000
  band No.  band energies     occupation
    232       0.7029      2.00000
    233       0.9303      2.00000
    234       3.5632      0.00000
    235       4.0837      0.00000
 k-point     2 :       0.5000    0.0000    0.0000
  band No.  band energies     occupation
    232       0.6997      2.00000
    233       0.9024      2.00000
    234       3.5709      0.00000
    235       4.1528      0.00000
 k-point     3 :       0.0000    0.5000    0.0000
  band No.  band energies     occupation
    232       0.7979      2.00000
    233       0.9136      2.00000
    234       3.5720      0.00000
    235       4.1001      0.00000
 k-point     4 :       0.5000    0.5000    0.0000
  band No.  band energies     occupation
    232       0.6564      2.00000
    233       0.9063      2.00000
    234       3.5405      0.00000
    235       4.1965      0.00000
 k-point     5 :       0.0000    0.3333    0.5000
  band No.  band energies     occupation
    232       0.7365      2.00000
    233       0.9376      2.00000
    234       3.5277      0.00000
    235       4.1370      0.00000
 k-point     6 :       0.3333    0.0000    0.5000
  band No.  band energies     occupation
    232       0.7048      2.00000
    233       0.9100      2.00000
    234       3.5221      0.00000
    235       4.0766      0.00000
```

The valence top lies at (0, 0.333, 0.5) and the conduction bottom at (0.333, 0, 0.5), so the gap is 3.5221 − 0.9376 = 2.585 eV. Among these points the least direct gap is 2.590 eV, at (0, 0.333, 0.5). At the same settings the hybrid thus changes the gap by +0.867 eV. Those settings, with no rVV10, a lower cutoff and fewer points, take the gap from r²SCAN+rVV10's 1.715 to 1.718 eV, which no error bar here covers. Against the gap of the spectrum's own bands, HSE06's lies 2.5845 − 1.7145 = 0.8700 eV higher. Moving all their empty levels up by that puts their least direct gap at 1.722 + 0.870 = 2.59 eV.

For an error bar both were run again on a 1×1×1 mesh. First r²SCAN, then HSE06:

```
 k-point     2 :       0.0000    0.3333    0.5000
  band No.  band energies     occupation
    232       1.4216      2.00000
    233       1.5786      2.00000
    234       3.3273      0.00000
    235       3.9022      0.00000
 k-point     3 :       0.3333    0.0000    0.5000
  band No.  band energies     occupation
    232       1.4104      2.00000
    233       1.5471      2.00000
    234       3.3206      0.00000
    235       3.8562      0.00000
```

```
 k-point     2 :       0.0000    0.3333    0.5000
  band No.  band energies     occupation
    232       0.7303      2.00000
    233       0.9353      2.00000
    234       3.5323      0.00000
    235       4.1420      0.00000
 k-point     3 :       0.3333    0.0000    0.5000
  band No.  band energies     occupation
    232       0.7047      2.00000
    233       0.9158      2.00000
    234       3.5249      0.00000
    235       4.0791      0.00000
```

Here the gaps are 3.3206 − 1.5786 = 1.742 eV and 3.5249 − 0.9353 = 2.590 eV, so the hybrid's change is +0.848 eV. HSE06's gaps on the two meshes differ by |2.5845 − 2.5896| = 0.0051 eV.

Heavy atoms' orbitals make up part of the band edges, so r²SCAN was also run with spinors and spin–orbit coupling, self-consistently on a 2×1×1 mesh with the band edges' own points added. These are the edges without the coupling, and then with it, where each level holds one electron.

```
 k-point     3 :       0.0000    0.3333    0.5000
  band No.  band energies     occupation
    232       1.4222      2.00000
    233       1.5903      2.00000
    234       3.3214      0.00000
    235       3.9004      0.00000
 k-point     4 :       0.3333    0.0000    0.5000
  band No.  band energies     occupation
    232       1.4103      2.00000
    233       1.5590      2.00000
    234       3.3144      0.00000
    235       3.8543      0.00000
```

```
 k-point     3 :       0.0000    0.3333    0.5000
  band No.  band energies     occupation
    463       1.4326      1.00000
    464       1.4364      1.00000
    465       1.5986      1.00000
    466       1.6011      1.00000
    467       3.3194      0.00000
    468       3.3263      0.00000
    469       3.9005      0.00000
    470       3.9028      0.00000
 k-point     4 :       0.3333    0.0000    0.5000
  band No.  band energies     occupation
    463       1.4201      1.00000
    464       1.4250      1.00000
    465       1.5674      1.00000
    466       1.5711      1.00000
    467       3.3146      0.00000
    468       3.3172      0.00000
    469       3.8527      0.00000
    470       3.8588      0.00000
```

The gap goes from 3.3144 − 1.5903 = 1.724 eV to 3.3146 − 1.6011 = 1.714 eV, a change of -0.011 eV. Added to HSE06's gap, that gives 2.57 eV. The spectrum below leaves the coupling out.

#### Which transitions are allowed

A transition's oscillator strength along an axis is f = ΔE |r|² / (ħ²/2m), with r the dipole between its two states, read from VASP's file WAVEDER. It is added up over degenerate levels, for one spin. ħ²/2m is 3.810 eV Å². Here and below, physical constants are CODATA's. V1 is the highest filled band and C1 the lowest empty one. Here a transition counts as allowed if f reaches 0.05 along some axis, as forbidden if it stays under 0.001, and as weak in between. These are the lowest at the points of the further run, among those from at most the 11 highest filled bands to at most the 7 lowest empty ones, with r²SCAN+rVV10's own energies.

At (0, 0.333, 0.5):

| ΔE (eV) | From | To | r² along x, y, z (Å²) | f along x | f along y | f along z | Kind |
| --- | --- | --- | --- | --- | --- | --- | --- |
| 1.722 | V1 (Cu d 71% and Br p 22%) | C1 (Br p 26%, Cu d 22% and Ga p 20%) | 0.0622, 0.0388, 0.1248 | 0.0281 | 0.0175 | 0.0564 | allowed |
| 1.890 | V2 (Cu d 60%, Br p 23% and Ga s 13%) | C1 (Br p 26%, Cu d 22% and Ga p 20%) | 0.0499, 0.0321, 0.1613 | 0.0247 | 0.0159 | 0.0800 | allowed |
| 1.965 | V3 (Cu d 73% and Br p 19%) | C1 (Br p 26%, Cu d 22% and Ga p 20%) | 0.0094, 0.0479, 0.0112 | 0.0048 | 0.0247 | 0.0058 | weak |
| 2.010 | V4 (Cu d 64%, Br p 21% and Ga s 12%) | C1 (Br p 26%, Cu d 22% and Ga p 20%) | 0.0039, 0.0531, 0.1045 | 0.0020 | 0.0280 | 0.0551 | allowed |
| 2.085 | V5 (Cu d 69% and Br p 21%) | C1 (Br p 26%, Cu d 22% and Ga p 20%) | 0.1787, 0.2504, 0.1083 | 0.0978 | 0.1370 | 0.0593 | allowed |
| 2.164 | V6 (Cu d 73% and Br p 22%) | C1 (Br p 26%, Cu d 22% and Ga p 20%) | 0.1672, 0.0380, 0.0185 | 0.0950 | 0.0216 | 0.0105 | allowed |
| 2.233 | V7 (Cu d 76% and Br p 17%) | C1 (Br p 26%, Cu d 22% and Ga p 20%) | 0.0027, 0.0482, 0.0128 | 0.0016 | 0.0283 | 0.0075 | weak |
| 2.257 | V8 (Cu d 76% and Br p 16%) | C1 (Br p 26%, Cu d 22% and Ga p 20%) | 0.0069, 0.0134, 0.0100 | 0.0041 | 0.0079 | 0.0059 | weak |
| 2.300 | V1 (Cu d 71% and Br p 22%) | C2 (Ga s 28%, Br p 21%, Ga p 15% and Cu s 13%) | 0.0599, 0.0633, 0.0634 | 0.0361 | 0.0382 | 0.0382 | weak |
| 2.305 | V9 (Cu d 72% and Br p 18%) | C1 (Br p 26%, Cu d 22% and Ga p 20%) | 0.0030, 0.0222, 0.0029 | 0.0018 | 0.0135 | 0.0017 | weak |
| 2.358 | V10 (Cu d 79% and Br p 15%) | C1 (Br p 26%, Cu d 22% and Ga p 20%) | 0.0189, 0.0231, 0.0191 | 0.0117 | 0.0143 | 0.0118 | weak |
| 2.388 | V11 (Cu d 80% and Br p 16%) | C1 (Br p 26%, Cu d 22% and Ga p 20%) | 0.0043, 0.0580, 0.0127 | 0.0027 | 0.0364 | 0.0080 | weak |

At (0.333, 0, 0.5):

| ΔE (eV) | From | To | r² along x, y, z (Å²) | f along x | f along y | f along z | Kind |
| --- | --- | --- | --- | --- | --- | --- | --- |
| 1.747 | V1 (Cu d 72% and Br p 21%) | C1 (Br p 25%, Cu d 24% and Ga p 21%) | 0.1135, 0.0103, 0.0635 | 0.0520 | 0.0047 | 0.0291 | allowed |
| 1.894 | V2 (Cu d 59%, Br p 23% and Ga s 14%) | C1 (Br p 25%, Cu d 24% and Ga p 21%) | 0.0018, 0.0138, 0.1672 | 0.0009 | 0.0069 | 0.0831 | allowed |
| 1.952 | V3 (Cu d 72% and Br p 19%) | C1 (Br p 25%, Cu d 24% and Ga p 21%) | 0.0013, 0.1170, 0.0056 | 0.0007 | 0.0599 | 0.0029 | allowed |
| 2.012 | V4 (Cu d 68% and Br p 20%) | C1 (Br p 25%, Cu d 24% and Ga p 21%) | 0.0140, 0.0731, 0.0733 | 0.0074 | 0.0386 | 0.0387 | weak |
| 2.090 | V5 (Cu d 67%, Br p 19% and Ga s 10%) | C1 (Br p 25%, Cu d 24% and Ga p 21%) | 0.0623, 0.1682, 0.0657 | 0.0342 | 0.0923 | 0.0360 | allowed |
| 2.182 | V6 (Cu d 73% and Br p 20%) | C1 (Br p 25%, Cu d 24% and Ga p 21%) | 0.0536, 0.0145, 0.0178 | 0.0307 | 0.0083 | 0.0102 | weak |
| 2.205 | V7 (Cu d 77% and Br p 16%) | C1 (Br p 25%, Cu d 24% and Ga p 21%) | 0.0606, 0.1263, 0.0072 | 0.0350 | 0.0731 | 0.0041 | allowed |
| 2.239 | V8 (Cu d 71% and Br p 18%) | C1 (Br p 25%, Cu d 24% and Ga p 21%) | 0.0417, 0.0666, 0.0636 | 0.0245 | 0.0391 | 0.0373 | weak |
| 2.281 | V9 (Cu d 79% and Br p 16%) | C1 (Br p 25%, Cu d 24% and Ga p 21%) | 0.0055, 0.0043, 0.0007 | 0.0033 | 0.0026 | 0.0004 | weak |
| 2.286 | V1 (Cu d 72% and Br p 21%) | C2 (Ga s 25%, Br p 22%, Ga p 17% and Cu s 12%) | 0.0199, 0.0119, 0.0897 | 0.0120 | 0.0072 | 0.0538 | allowed |
| 2.362 | V10 (Cu d 77% and Br p 16%) | C1 (Br p 25%, Cu d 24% and Ga p 21%) | 0.0145, 0.0483, 0.0494 | 0.0090 | 0.0300 | 0.0306 | weak |
| 2.407 | V11 (Cu d 81% and Br p 16%) | C1 (Br p 25%, Cu d 24% and Ga p 21%) | 0.0067, 0.0228, 0.0066 | 0.0042 | 0.0144 | 0.0042 | weak |

At Γ:

| ΔE (eV) | From | To | r² along x, y, z (Å²) | f along x | f along y | f along z | Kind |
| --- | --- | --- | --- | --- | --- | --- | --- |
| 1.807 | V1 (Cu d 72% and Br p 20%) | C1 (Br p 28%, Cu d 24% and Ga p 20%) | 0.0288, 0.0428, 0.1284 | 0.0137 | 0.0203 | 0.0609 | allowed |
| 1.901 | V2 (Cu d 62%, Br p 22% and Ga s 11%) | C1 (Br p 28%, Cu d 24% and Ga p 20%) | 0.0623, 0.1254, 0.1444 | 0.0311 | 0.0625 | 0.0721 | allowed |
| 2.003 | V3 (Cu d 66% and Br p 21%) | C1 (Br p 28%, Cu d 24% and Ga p 20%) | 0.0070, 0.0026, 0.0048 | 0.0037 | 0.0014 | 0.0025 | weak |
| 2.072 | V4 (Cu d 62%, Br p 22% and Ga s 12%) | C1 (Br p 28%, Cu d 24% and Ga p 20%) | 0.0001, 0.0969, 0.1043 | 0.0001 | 0.0527 | 0.0567 | allowed |
| 2.155 | V5 (Cu d 71% and Br p 18%) | C1 (Br p 28%, Cu d 24% and Ga p 20%) | 0.0857, 0.1594, 0.0062 | 0.0485 | 0.0902 | 0.0035 | allowed |
| 2.232 | V6 (Cu d 73% and Br p 21%) | C1 (Br p 28%, Cu d 24% and Ga p 20%) | 0.0733, 0.0031, 0.0017 | 0.0430 | 0.0018 | 0.0010 | weak |
| 2.249 | V7 (Cu d 79% and Br p 16%) | C1 (Br p 28%, Cu d 24% and Ga p 20%) | 0.0082, 0.0851, 0.0104 | 0.0048 | 0.0502 | 0.0061 | allowed |
| 2.303 | V8 (Cu d 80% and Br p 16%) | C1 (Br p 28%, Cu d 24% and Ga p 20%) | 0.0305, 0.0503, 0.0134 | 0.0184 | 0.0304 | 0.0081 | weak |
| 2.310 | V1 (Cu d 72% and Br p 20%) | C2 (Ga s 23%, Br p 21%, Ga p 17% and Cu s 13%) | 0.0301, 0.0007, 0.1023 | 0.0182 | 0.0004 | 0.0620 | allowed |
| 2.326 | V9 (Cu d 77% and Br p 17%) | C1 (Br p 28%, Cu d 24% and Ga p 20%) | 0.0105, 0.0220, 0.0179 | 0.0064 | 0.0134 | 0.0109 | weak |
| 2.367 | V10 (Cu d 80% and Br p 15%) | C1 (Br p 28%, Cu d 24% and Ga p 20%) | 0.0151, 0.0583, 0.0319 | 0.0094 | 0.0362 | 0.0198 | weak |
| 2.404 | V2 (Cu d 62%, Br p 22% and Ga s 11%) | C2 (Ga s 23%, Br p 21%, Ga p 17% and Cu s 13%) | 0.0145, 0.0065, 0.5924 | 0.0091 | 0.0041 | 0.3737 | allowed |

The lowest transition, at (0, 0.333, 0.5), goes from Cu d 71% and Br p 22% to Br p 26%, Cu d 22% and Ga p 20%. It is allowed, with f = 0.056 along z.

#### The spectrum

These are rows of VASP's imaginary part, every 0.1 eV and then every 0.5, on the 3×3×2 mesh, from just under the gap, before any shift.

```
  frequency dependent IMAGINARY DIELECTRIC FUNCTION (independent particle, no local field effects) density-density
     E(ev)      X         Y         Z
    1.500000    0.000495    0.000200    0.000608
    1.600000    0.023031    0.009079    0.023976
    1.700000    0.187112    0.086886    0.172956
    1.800000    0.359656    0.278144    0.452887
    1.900000    0.331613    0.574395    0.730965
    2.000000    0.280039    0.742312    0.518416
    2.100000    0.613977    0.910817    0.403325
    2.200000    0.862796    1.085969    0.430642
    2.300000    0.704105    0.974706    0.928532
    2.400000    0.944628    1.078884    2.368372
    2.500000    1.381805    1.358421    2.871120
    2.600000    1.388774    1.231529    1.883337
    2.700000    1.812499    1.328059    1.555884
    2.800000    1.941375    1.465973    1.610690
    2.900000    1.863770    1.446818    1.544875
    3.000000    2.884201    1.763035    1.704287
    3.100000    3.794446    2.005274    1.875774
    3.200000    3.319022    2.170729    1.740076
    3.300000    3.252667    2.114958    1.842541
    3.400000    3.109332    2.056534    1.748877
    3.500000    2.761085    1.879619    1.519890
    3.600000    2.311974    2.113889    1.583326
    3.700000    2.034266    2.261029    1.838221
    3.800000    2.163048    2.300873    2.112927
    3.900000    2.324152    2.296472    2.478531
    4.000000    2.496683    2.282319    2.526142
    4.100000    2.470599    2.451692    2.309397
    4.200000    2.323245    2.628371    2.313709
    4.300000    2.394364    2.816584    2.458416
    4.400000    2.651512    2.946581    2.430836
    4.500000    2.733094    2.767149    2.352690
    4.600000    2.708951    2.462994    2.352170
    4.700000    2.599368    2.511493    2.507594
    4.800000    2.637296    2.620623    2.682168
    4.900000    2.844350    2.675439    2.843343
    5.000000    2.772886    2.824054    2.998743
    5.100000    2.910531    3.222249    3.320061
    5.200000    2.908813    3.513656    3.429486
    5.300000    3.092272    3.641785    3.432346
    5.400000    3.386534    3.752537    3.453615
    5.500000    3.501244    3.802871    3.387644
    5.600000    3.632902    3.978158    3.515468
    5.700000    3.741802    4.170575    3.786118
    5.800000    3.732477    4.057925    3.965887
    5.900000    3.623851    4.114161    4.144338
    6.000000    3.547163    4.314882    4.211571
    6.100000    3.440226    4.285906    4.224404
    6.200000    3.428911    4.060421    4.124390
    6.300000    3.488208    4.075295    4.090848
    6.400000    3.540065    4.068166    3.977577
    6.500000    3.580579    4.020159    3.848801
    6.600000    3.537153    3.900700    3.733658
    6.700000    3.507337    3.783514    3.629700
    6.800000    3.520584    3.800457    3.621806
    6.900000    3.584046    3.740425    3.574277
    7.000000    3.639746    3.762593    3.367783
    7.100000    3.590468    3.686752    3.452610
    7.200000    3.558947    3.524560    3.615732
    7.300000    3.576153    3.567825    3.621369
    7.400000    3.651491    3.594206    3.636006
    7.500000    3.734927    3.701629    3.735730
    7.600000    3.814538    3.766541    3.850466
    7.700000    3.856738    3.738144    3.858733
    7.800000    3.805900    3.814706    3.881492
    7.900000    3.783269    3.868858    3.961804
    8.000000    4.032332    4.101443    4.046537
    8.100000    4.184395    4.150331    4.213368
    8.200000    4.177241    4.188506    4.323277
    8.300000    4.341147    4.259998    4.308928
    8.400000    4.542095    4.282177    4.144657
    8.500000    4.590258    4.282684    4.171889
    8.600000    4.412211    4.360787    4.269407
    8.700000    4.450952    4.401806    4.240235
    8.800000    4.530128    4.269059    4.267910
    8.900000    4.361747    4.174846    4.250077
    9.000000    4.284392    4.100847    4.238279
    9.100000    4.328421    4.149321    4.208466
    9.200000    4.272916    4.249887    4.158254
    9.300000    4.264098    4.166684    4.224247
    9.400000    4.264334    4.083069    4.223050
    9.500000    4.227113    4.109425    4.222590
    9.600000    4.210309    4.092327    4.332245
    9.700000    4.161890    3.993388    4.281615
    9.800000    4.126287    4.013763    4.338767
    9.900000    4.050907    4.014854    4.400215
   10.000000    3.952998    3.954988    4.289811
   10.100000    3.903743    3.952510    4.240907
   10.200000    3.797261    3.928787    4.161037
   10.300000    3.727145    3.921010    4.055387
   10.400000    3.663788    3.813235    3.846097
   10.500000    3.545414    3.644356    3.761962
   10.600000    3.458768    3.557354    3.647782
   10.700000    3.348286    3.552574    3.431341
   10.800000    3.196188    3.403581    3.297587
   10.900000    3.012804    3.219569    3.211277
   11.000000    3.041393    3.152361    3.149900
   11.100000    3.050578    3.101519    3.002520
   11.200000    2.927178    2.973202    2.903124
   11.300000    2.816419    2.843155    2.821218
   11.400000    2.679953    2.723646    2.728873
   11.500000    2.574004    2.563257    2.656363
   11.600000    2.511270    2.448568    2.558287
   11.700000    2.431521    2.359738    2.460002
   12.000000    2.233235    2.137302    2.177056
   12.500000    1.775216    1.812257    1.805376
   13.000000    1.605315    1.552123    1.553013
   13.500000    1.401376    1.398528    1.356018
   14.000000    1.193031    1.198062    1.191886
   14.500000    1.055444    1.066474    1.065612
   15.000000    0.949405    0.953969    0.951435
   15.500000    0.874728    0.878115    0.860956
   16.000000    0.775789    0.798667    0.815060
   16.500000    0.768185    0.765939    0.772115
   17.000000    0.724182    0.718969    0.715757
   17.500000    0.692443    0.682829    0.656900
   18.000000    0.678242    0.641070    0.639713
   18.500000    0.618506    0.615280    0.623537
   19.000000    0.566757    0.542535    0.541035
   19.500000    0.499464    0.481830    0.488750
   20.000000    0.456760    0.438179    0.434488
   20.500000    0.402388    0.398975    0.399025
   21.000000    0.355593    0.349449    0.368007
   21.500000    0.333389    0.335184    0.321911
   22.000000    0.299669    0.300742    0.293194
   22.500000    0.264204    0.272494    0.269724
```

Every transition under 30 eV was moved up by the 0.870 eV that brings the gap to HSE06's, with its dipole kept, and ε₁ was found again. That takes the mean static permittivity from 4.61 to 4.13, with principal values from 4.05 to 4.25.

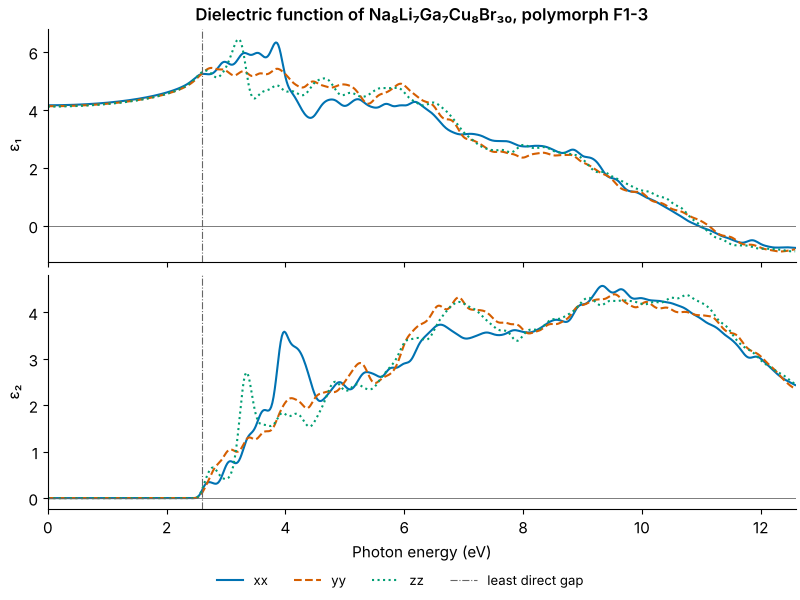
The real (top) and imaginary (bottom) diagonal parts of the dielectric tensor from independent transitions in r²SCAN+rVV10, moved up by 0.87 eV to HSE06's gap, smoothed by 0.05 eV.

The table gives the tensor that results, in the axes above, each value as a mean over 0.02 eV. The complex index is n + ik = √ε, the absorption coefficient is α = 4πk/λ, and the reflectance face on is |(√ε − 1)/(√ε + 1)|². In the table n, k and α are those of the mean of the tensor's diagonal, and R is the mean over its three principal polarisations.

| Energy (eV) | ε₁ xx | ε₁ yy | ε₁ zz | ε₁ xy | ε₁ xz | ε₁ yz | ε₂ xx | ε₂ yy | ε₂ zz | ε₂ xy | ε₂ xz | ε₂ yz | n | k | α (1/µm) | R (%) |
| --- | --- | --- | --- | --- | --- | --- | --- | --- | --- | --- | --- | --- | --- | --- | --- | --- |
| 0.0 | 4.16 | 4.13 | 4.12 | 0.09 | 0.03 | 0.04 | 0.00 | 0.00 | 0.00 | 0.00 | 0.00 | 0.00 | 2.033 | 0.000 | 0.00 | 11.6 |
| 0.5 | 4.18 | 4.15 | 4.14 | 0.09 | 0.03 | 0.04 | 0.00 | 0.00 | 0.00 | 0.00 | 0.00 | 0.00 | 2.038 | 0.000 | 0.00 | 11.7 |
| 1.0 | 4.25 | 4.21 | 4.20 | 0.10 | 0.03 | 0.04 | 0.00 | 0.00 | 0.00 | 0.00 | 0.00 | 0.00 | 2.055 | 0.000 | 0.00 | 11.9 |
| 1.5 | 4.38 | 4.34 | 4.33 | 0.11 | 0.04 | 0.06 | 0.00 | 0.00 | 0.00 | 0.00 | 0.00 | 0.00 | 2.085 | 0.000 | 0.00 | 12.4 |
| 1.6 | 4.41 | 4.37 | 4.36 | 0.11 | 0.05 | 0.06 | 0.00 | 0.00 | 0.00 | 0.00 | 0.00 | 0.00 | 2.093 | 0.000 | 0.00 | 12.5 |
| 1.7 | 4.45 | 4.41 | 4.40 | 0.12 | 0.05 | 0.06 | 0.00 | 0.00 | 0.00 | 0.00 | 0.00 | 0.00 | 2.102 | 0.000 | 0.00 | 12.6 |
| 1.8 | 4.49 | 4.45 | 4.45 | 0.12 | 0.06 | 0.07 | 0.00 | 0.00 | 0.00 | 0.00 | 0.00 | 0.00 | 2.113 | 0.000 | 0.00 | 12.8 |
| 1.9 | 4.54 | 4.50 | 4.50 | 0.13 | 0.06 | 0.08 | 0.00 | 0.00 | 0.00 | 0.00 | 0.00 | 0.00 | 2.124 | 0.000 | 0.00 | 12.9 |
| 2.0 | 4.60 | 4.55 | 4.55 | 0.14 | 0.07 | 0.08 | 0.00 | 0.00 | 0.00 | 0.00 | 0.00 | 0.00 | 2.137 | 0.000 | 0.00 | 13.1 |
| 2.1 | 4.66 | 4.61 | 4.62 | 0.15 | 0.08 | 0.09 | 0.00 | 0.00 | 0.00 | 0.00 | 0.00 | 0.00 | 2.152 | 0.000 | 0.00 | 13.4 |
| 2.2 | 4.74 | 4.69 | 4.70 | 0.16 | 0.10 | 0.11 | 0.00 | 0.00 | 0.00 | 0.00 | 0.00 | 0.00 | 2.170 | 0.000 | 0.00 | 13.6 |
| 2.3 | 4.83 | 4.78 | 4.80 | 0.18 | 0.12 | 0.12 | 0.00 | 0.00 | 0.00 | 0.00 | 0.00 | 0.00 | 2.191 | 0.000 | 0.00 | 13.9 |
| 2.4 | 4.96 | 4.89 | 4.93 | 0.20 | 0.16 | 0.15 | 0.00 | 0.00 | 0.00 | 0.00 | 0.00 | 0.00 | 2.220 | 0.000 | 0.00 | 14.3 |
| 2.5 | 5.14 | 5.06 | 5.13 | 0.23 | 0.23 | 0.20 | 0.00 | 0.00 | 0.00 | 0.00 | 0.00 | 0.00 | 2.262 | 0.000 | 0.00 | 14.9 |
| 2.6 | 5.26 | 5.27 | 5.32 | 0.25 | 0.26 | 0.21 | 0.26 | 0.14 | 0.25 | 0.02 | 0.15 | 0.08 | 2.300 | 0.047 | 1.24 | 15.5 |
| 2.7 | 5.22 | 5.44 | 5.39 | 0.33 | 0.20 | 0.23 | 0.36 | 0.36 | 0.56 | 0.03 | 0.27 | 0.06 | 2.315 | 0.092 | 2.53 | 15.8 |
| 2.8 | 5.27 | 5.44 | 5.12 | 0.40 | 0.06 | 0.33 | 0.31 | 0.66 | 0.70 | 0.10 | 0.26 | 0.16 | 2.300 | 0.121 | 3.44 | 15.6 |
| 2.9 | 5.58 | 5.39 | 5.15 | 0.52 | 0.13 | 0.28 | 0.34 | 0.76 | 0.46 | 0.22 | 0.18 | 0.27 | 2.320 | 0.112 | 3.28 | 15.9 |
| 3.0 | 5.70 | 5.39 | 5.45 | 0.44 | 0.15 | 0.26 | 0.75 | 1.00 | 0.39 | 0.56 | 0.30 | 0.34 | 2.352 | 0.151 | 4.60 | 16.5 |
| 3.1 | 5.50 | 5.18 | 5.97 | 0.10 | 0.14 | 0.26 | 0.81 | 1.07 | 0.51 | 0.62 | 0.34 | 0.40 | 2.361 | 0.168 | 5.29 | 16.7 |
| 3.2 | 5.74 | 5.23 | 6.59 | 0.00 | 0.21 | 0.30 | 0.71 | 0.95 | 1.28 | 0.48 | 0.55 | 0.61 | 2.428 | 0.202 | 6.56 | 17.7 |
| 3.3 | 6.03 | 5.39 | 6.03 | -0.07 | -0.20 | -0.05 | 1.10 | 1.18 | 2.76 | 0.54 | 1.01 | 0.98 | 2.436 | 0.345 | 11.55 | 18.9 |
| 3.4 | 5.86 | 5.17 | 4.49 | -0.34 | -1.02 | -0.59 | 1.40 | 1.35 | 2.58 | 0.41 | 0.59 | 0.74 | 2.307 | 0.386 | 13.29 | 17.7 |
| 3.5 | 5.99 | 5.20 | 4.36 | -0.28 | -0.86 | -0.68 | 1.50 | 1.22 | 1.72 | 0.11 | -0.21 | 0.40 | 2.299 | 0.321 | 11.39 | 16.4 |
| 3.6 | 5.90 | 5.29 | 4.64 | -0.14 | -0.44 | -0.70 | 1.93 | 1.42 | 1.57 | 0.07 | -0.42 | 0.14 | 2.324 | 0.352 | 12.86 | 16.7 |
| 3.7 | 5.76 | 5.20 | 4.66 | -0.07 | -0.06 | -0.59 | 1.86 | 1.44 | 1.57 | 0.05 | -0.39 | -0.09 | 2.309 | 0.351 | 13.16 | 16.5 |
| 3.8 | 6.30 | 5.40 | 4.82 | 0.06 | 0.11 | -0.41 | 2.03 | 1.49 | 1.54 | 0.06 | -0.16 | -0.19 | 2.373 | 0.355 | 13.67 | 17.4 |
| 3.9 | 6.30 | 5.43 | 4.86 | 0.12 | 0.12 | -0.30 | 3.33 | 1.85 | 1.83 | 0.27 | 0.02 | -0.24 | 2.401 | 0.487 | 19.25 | 18.5 |
| 4.0 | 5.00 | 5.25 | 4.59 | -0.08 | 0.11 | -0.08 | 3.65 | 2.07 | 1.80 | 0.37 | 0.18 | -0.29 | 2.290 | 0.548 | 22.22 | 17.8 |
| 4.1 | 4.62 | 4.98 | 4.68 | -0.18 | -0.07 | 0.13 | 3.27 | 2.18 | 1.77 | 0.27 | 0.40 | -0.05 | 2.247 | 0.536 | 22.25 | 17.2 |
| 4.2 | 4.31 | 4.84 | 4.57 | -0.25 | -0.37 | -0.02 | 3.25 | 2.11 | 1.84 | 0.24 | 0.31 | 0.21 | 2.206 | 0.544 | 23.16 | 16.9 |
| 4.3 | 3.90 | 4.73 | 4.47 | -0.30 | -0.43 | -0.21 | 3.03 | 1.99 | 1.69 | 0.07 | 0.15 | 0.22 | 2.153 | 0.519 | 22.64 | 16.0 |
| 4.4 | 3.69 | 4.95 | 4.69 | -0.17 | -0.50 | -0.33 | 2.62 | 1.91 | 1.49 | 0.01 | 0.03 | 0.18 | 2.159 | 0.465 | 20.75 | 15.6 |
| 4.5 | 3.80 | 4.99 | 4.99 | -0.17 | -0.48 | -0.47 | 2.17 | 2.20 | 1.66 | 0.02 | -0.16 | 0.08 | 2.191 | 0.459 | 20.92 | 15.7 |
| 4.6 | 4.16 | 4.85 | 5.07 | -0.13 | -0.37 | -0.55 | 2.06 | 2.25 | 1.91 | -0.05 | -0.27 | -0.17 | 2.216 | 0.468 | 21.82 | 16.0 |
| 4.7 | 4.34 | 4.80 | 5.11 | -0.05 | -0.27 | -0.34 | 2.21 | 2.31 | 2.22 | -0.04 | -0.27 | -0.41 | 2.237 | 0.502 | 23.93 | 16.5 |
| 4.8 | 4.38 | 4.76 | 4.85 | -0.02 | -0.25 | -0.09 | 2.37 | 2.27 | 2.53 | -0.03 | -0.32 | -0.34 | 2.225 | 0.537 | 26.14 | 16.7 |
| 4.9 | 4.25 | 4.87 | 4.51 | 0.05 | -0.11 | -0.11 | 2.54 | 2.33 | 2.47 | 0.01 | -0.37 | -0.21 | 2.203 | 0.555 | 27.59 | 16.6 |
| 5.0 | 4.10 | 4.89 | 4.51 | 0.04 | 0.00 | -0.14 | 2.41 | 2.51 | 2.28 | 0.11 | -0.31 | -0.28 | 2.191 | 0.548 | 27.78 | 16.4 |
| 5.1 | 4.25 | 4.83 | 4.62 | -0.02 | -0.01 | -0.04 | 2.31 | 2.69 | 2.37 | 0.11 | -0.20 | -0.31 | 2.208 | 0.556 | 28.75 | 16.7 |
| 5.2 | 4.40 | 4.67 | 4.51 | 0.02 | -0.05 | 0.02 | 2.47 | 2.89 | 2.48 | 0.12 | -0.25 | -0.26 | 2.208 | 0.592 | 31.18 | 17.0 |
| 5.3 | 4.31 | 4.35 | 4.43 | -0.03 | 0.06 | 0.03 | 2.71 | 2.93 | 2.39 | 0.22 | -0.27 | -0.29 | 2.177 | 0.615 | 33.02 | 16.9 |
| 5.4 | 4.13 | 4.16 | 4.51 | -0.17 | 0.12 | 0.19 | 2.71 | 2.64 | 2.33 | 0.18 | -0.17 | -0.30 | 2.150 | 0.596 | 32.61 | 16.5 |
| 5.5 | 4.07 | 4.38 | 4.68 | -0.16 | 0.09 | 0.30 | 2.68 | 2.44 | 2.37 | 0.07 | -0.08 | -0.15 | 2.170 | 0.575 | 32.06 | 16.5 |
| 5.6 | 4.11 | 4.56 | 4.76 | -0.13 | 0.00 | 0.30 | 2.58 | 2.56 | 2.58 | 0.05 | -0.05 | 0.03 | 2.195 | 0.586 | 33.27 | 16.8 |
| 5.7 | 4.25 | 4.59 | 4.75 | -0.09 | -0.07 | 0.20 | 2.72 | 2.63 | 2.73 | 0.04 | -0.16 | 0.17 | 2.215 | 0.608 | 35.15 | 17.2 |
| 5.8 | 4.11 | 4.73 | 4.75 | -0.10 | 0.07 | 0.06 | 2.83 | 2.70 | 2.88 | 0.10 | -0.26 | 0.22 | 2.220 | 0.632 | 37.13 | 17.6 |
| 5.9 | 4.16 | 4.91 | 4.79 | -0.19 | 0.21 | -0.08 | 2.80 | 2.92 | 3.08 | 0.06 | -0.13 | 0.18 | 2.246 | 0.653 | 39.04 | 18.1 |
| 6.0 | 4.14 | 4.88 | 4.61 | -0.17 | 0.16 | -0.11 | 2.92 | 3.35 | 3.39 | -0.05 | 0.02 | 0.09 | 2.249 | 0.716 | 43.51 | 18.7 |
| 6.1 | 4.21 | 4.64 | 4.37 | -0.06 | 0.07 | -0.12 | 2.92 | 3.54 | 3.42 | -0.08 | 0.04 | 0.06 | 2.226 | 0.739 | 45.70 | 18.7 |
| 6.2 | 4.31 | 4.50 | 4.26 | 0.00 | 0.03 | -0.12 | 3.20 | 3.69 | 3.46 | 0.00 | 0.06 | 0.08 | 2.226 | 0.774 | 48.66 | 19.1 |
| 6.3 | 4.14 | 4.32 | 4.13 | -0.06 | -0.06 | -0.23 | 3.43 | 3.76 | 3.43 | 0.04 | 0.06 | 0.05 | 2.201 | 0.804 | 51.34 | 19.2 |
| 6.4 | 3.99 | 4.26 | 4.20 | -0.04 | -0.13 | -0.26 | 3.54 | 3.82 | 3.39 | -0.01 | -0.01 | -0.06 | 2.195 | 0.817 | 52.98 | 19.3 |
| 6.5 | 3.83 | 4.16 | 4.28 | 0.02 | -0.13 | -0.24 | 3.68 | 4.07 | 3.61 | 0.02 | -0.08 | -0.17 | 2.199 | 0.861 | 56.73 | 19.8 |
| 6.6 | 3.59 | 3.80 | 4.15 | 0.05 | -0.13 | -0.15 | 3.75 | 4.18 | 3.86 | 0.14 | -0.20 | -0.25 | 2.162 | 0.909 | 60.81 | 20.1 |
| 6.7 | 3.36 | 3.66 | 3.98 | -0.11 | 0.02 | -0.04 | 3.70 | 4.03 | 4.01 | 0.25 | -0.24 | -0.25 | 2.125 | 0.921 | 62.54 | 19.9 |
| 6.8 | 3.24 | 3.67 | 3.76 | -0.23 | 0.07 | 0.03 | 3.60 | 4.16 | 4.16 | 0.12 | -0.17 | -0.20 | 2.108 | 0.942 | 64.93 | 20.0 |
| 6.9 | 3.16 | 3.39 | 3.50 | -0.22 | 0.10 | 0.04 | 3.52 | 4.37 | 4.24 | 0.08 | -0.14 | -0.17 | 2.073 | 0.975 | 68.19 | 20.2 |
| 7.0 | 3.15 | 3.01 | 3.21 | -0.28 | 0.12 | 0.08 | 3.43 | 4.22 | 4.20 | 0.01 | -0.07 | -0.14 | 2.021 | 0.978 | 69.41 | 19.8 |
| 7.1 | 3.18 | 2.99 | 3.05 | -0.24 | 0.07 | 0.09 | 3.44 | 4.05 | 4.11 | -0.09 | -0.03 | -0.09 | 2.002 | 0.966 | 69.54 | 19.5 |
| 7.2 | 3.16 | 2.91 | 2.87 | -0.21 | 0.01 | 0.08 | 3.49 | 4.06 | 4.07 | -0.13 | -0.04 | -0.04 | 1.983 | 0.976 | 71.22 | 19.5 |
| 7.3 | 3.11 | 2.80 | 2.72 | -0.15 | -0.01 | 0.05 | 3.55 | 4.05 | 3.94 | -0.20 | -0.12 | 0.00 | 1.960 | 0.981 | 72.58 | 19.4 |
| 7.4 | 3.01 | 2.64 | 2.65 | -0.03 | 0.07 | -0.04 | 3.58 | 4.00 | 3.81 | -0.21 | -0.18 | 0.03 | 1.932 | 0.983 | 73.72 | 19.2 |
| 7.5 | 2.93 | 2.54 | 2.60 | 0.04 | 0.19 | -0.11 | 3.53 | 3.87 | 3.71 | -0.12 | -0.13 | -0.06 | 1.905 | 0.971 | 73.82 | 18.8 |
| 7.6 | 2.93 | 2.57 | 2.62 | 0.00 | 0.20 | -0.08 | 3.51 | 3.76 | 3.60 | -0.06 | 0.02 | -0.15 | 1.901 | 0.953 | 73.43 | 18.5 |
| 7.7 | 2.93 | 2.53 | 2.61 | -0.03 | 0.08 | 0.01 | 3.53 | 3.80 | 3.63 | -0.08 | 0.08 | -0.19 | 1.901 | 0.961 | 74.97 | 18.6 |
| 7.8 | 2.89 | 2.49 | 2.50 | 0.00 | 0.03 | 0.06 | 3.61 | 3.73 | 3.50 | -0.11 | 0.02 | -0.15 | 1.883 | 0.960 | 75.91 | 18.4 |
| 7.9 | 2.77 | 2.42 | 2.67 | 0.06 | 0.03 | 0.07 | 3.62 | 3.77 | 3.35 | -0.10 | 0.00 | -0.14 | 1.879 | 0.952 | 76.23 | 18.3 |
| 8.0 | 2.74 | 2.33 | 2.82 | 0.12 | 0.02 | 0.09 | 3.58 | 3.62 | 3.51 | -0.05 | 0.01 | -0.12 | 1.879 | 0.950 | 77.03 | 18.3 |
| 8.1 | 2.74 | 2.44 | 2.72 | 0.11 | -0.03 | 0.12 | 3.56 | 3.53 | 3.64 | 0.05 | -0.01 | -0.11 | 1.881 | 0.951 | 78.09 | 18.3 |
| 8.2 | 2.77 | 2.49 | 2.67 | 0.04 | -0.03 | 0.14 | 3.60 | 3.59 | 3.62 | 0.09 | -0.05 | -0.07 | 1.885 | 0.955 | 79.41 | 18.4 |
| 8.3 | 2.76 | 2.52 | 2.71 | 0.03 | -0.03 | 0.15 | 3.67 | 3.61 | 3.64 | 0.10 | -0.10 | -0.04 | 1.894 | 0.961 | 80.85 | 18.5 |
| 8.4 | 2.72 | 2.51 | 2.72 | -0.04 | 0.01 | 0.14 | 3.77 | 3.74 | 3.78 | 0.16 | -0.14 | 0.04 | 1.904 | 0.988 | 84.10 | 19.1 |
| 8.5 | 2.64 | 2.42 | 2.59 | -0.15 | 0.07 | 0.05 | 3.84 | 3.76 | 3.87 | 0.09 | -0.17 | 0.04 | 1.889 | 1.011 | 87.08 | 19.4 |
| 8.6 | 2.53 | 2.44 | 2.53 | -0.12 | 0.14 | 0.07 | 3.85 | 3.75 | 3.85 | 0.00 | -0.15 | 0.01 | 1.879 | 1.016 | 88.52 | 19.4 |
| 8.7 | 2.50 | 2.44 | 2.52 | -0.08 | 0.18 | 0.06 | 3.79 | 3.84 | 3.91 | 0.00 | -0.12 | 0.04 | 1.880 | 1.023 | 90.20 | 19.5 |
| 8.8 | 2.64 | 2.47 | 2.47 | -0.08 | 0.26 | 0.02 | 3.83 | 3.92 | 3.98 | 0.02 | -0.05 | 0.06 | 1.895 | 1.032 | 92.04 | 19.8 |
| 8.9 | 2.60 | 2.35 | 2.45 | -0.12 | 0.21 | -0.02 | 4.12 | 4.14 | 4.09 | 0.03 | 0.09 | 0.02 | 1.906 | 1.080 | 97.41 | 20.7 |
| 9.0 | 2.39 | 2.19 | 2.32 | -0.16 | 0.12 | 0.01 | 4.18 | 4.15 | 4.26 | -0.04 | 0.09 | -0.01 | 1.882 | 1.115 | 101.69 | 21.2 |
| 9.1 | 2.37 | 2.11 | 2.09 | -0.11 | 0.07 | 0.00 | 4.21 | 4.21 | 4.34 | -0.11 | 0.08 | 0.01 | 1.867 | 1.139 | 105.01 | 21.5 |
| 9.2 | 2.30 | 1.97 | 1.87 | -0.03 | 0.05 | -0.03 | 4.40 | 4.27 | 4.26 | -0.10 | 0.00 | 0.01 | 1.846 | 1.168 | 108.88 | 22.0 |
| 9.3 | 2.06 | 1.83 | 1.85 | -0.02 | 0.10 | -0.05 | 4.59 | 4.29 | 4.12 | -0.05 | 0.01 | -0.04 | 1.823 | 1.188 | 112.02 | 22.3 |
| 9.4 | 1.71 | 1.75 | 1.86 | -0.03 | 0.10 | -0.02 | 4.54 | 4.29 | 4.23 | -0.05 | -0.01 | -0.09 | 1.799 | 1.209 | 115.22 | 22.6 |
| 9.5 | 1.64 | 1.62 | 1.69 | -0.04 | 0.18 | 0.03 | 4.40 | 4.40 | 4.25 | -0.05 | 0.03 | -0.11 | 1.775 | 1.226 | 118.02 | 22.9 |
| 9.6 | 1.58 | 1.35 | 1.62 | 0.00 | 0.15 | 0.08 | 4.49 | 4.38 | 4.25 | -0.07 | 0.14 | -0.06 | 1.753 | 1.247 | 121.33 | 23.2 |
| 9.7 | 1.30 | 1.23 | 1.50 | 0.00 | 0.06 | 0.05 | 4.50 | 4.23 | 4.26 | 0.01 | 0.12 | -0.04 | 1.714 | 1.263 | 124.19 | 23.5 |
| 9.8 | 1.18 | 1.18 | 1.40 | -0.07 | 0.07 | 0.07 | 4.32 | 4.16 | 4.25 | -0.01 | 0.12 | -0.04 | 1.685 | 1.260 | 125.11 | 23.4 |
| 9.9 | 1.18 | 1.17 | 1.29 | -0.06 | 0.04 | 0.08 | 4.29 | 4.09 | 4.23 | -0.04 | 0.16 | -0.01 | 1.671 | 1.257 | 126.17 | 23.3 |
| 10.0 | 1.06 | 1.17 | 1.21 | -0.06 | -0.02 | 0.07 | 4.32 | 4.19 | 4.18 | -0.06 | 0.13 | 0.01 | 1.663 | 1.272 | 128.92 | 23.6 |
| 10.1 | 0.95 | 0.96 | 1.20 | -0.05 | -0.03 | 0.02 | 4.27 | 4.24 | 4.18 | -0.06 | 0.11 | 0.04 | 1.641 | 1.288 | 131.89 | 24.0 |
| 10.2 | 0.87 | 0.82 | 1.10 | -0.04 | -0.05 | 0.00 | 4.26 | 4.12 | 4.24 | -0.09 | 0.09 | -0.03 | 1.619 | 1.300 | 134.35 | 24.3 |
| 10.3 | 0.76 | 0.81 | 0.99 | -0.01 | -0.06 | 0.04 | 4.25 | 4.07 | 4.21 | -0.09 | 0.07 | -0.02 | 1.599 | 1.306 | 136.35 | 24.4 |
| 10.4 | 0.65 | 0.72 | 0.98 | 0.02 | -0.07 | 0.03 | 4.22 | 4.12 | 4.25 | -0.07 | 0.02 | 0.00 | 1.589 | 1.320 | 139.15 | 24.8 |
| 10.5 | 0.52 | 0.57 | 0.80 | 0.00 | -0.02 | 0.01 | 4.21 | 4.07 | 4.34 | -0.02 | 0.02 | -0.01 | 1.562 | 1.346 | 143.21 | 25.4 |
| 10.6 | 0.40 | 0.53 | 0.68 | -0.06 | -0.04 | 0.02 | 4.15 | 3.99 | 4.28 | -0.05 | 0.05 | -0.02 | 1.535 | 1.349 | 144.93 | 25.6 |
| 10.7 | 0.27 | 0.46 | 0.58 | -0.02 | -0.06 | -0.01 | 4.11 | 4.02 | 4.37 | -0.11 | 0.01 | -0.03 | 1.521 | 1.370 | 148.58 | 26.1 |
| 10.8 | 0.13 | 0.33 | 0.31 | 0.02 | -0.01 | 0.03 | 4.02 | 4.00 | 4.37 | -0.11 | 0.00 | -0.10 | 1.483 | 1.393 | 152.48 | 26.8 |
| 10.9 | 0.06 | 0.25 | 0.15 | 0.06 | -0.02 | 0.12 | 3.94 | 3.94 | 4.26 | -0.10 | 0.04 | -0.06 | 1.450 | 1.396 | 154.20 | 27.0 |
| 11.0 | -0.05 | 0.17 | 0.00 | 0.10 | -0.08 | 0.12 | 3.87 | 3.95 | 4.22 | -0.04 | 0.05 | 0.02 | 1.422 | 1.410 | 157.16 | 27.6 |
| 11.1 | -0.12 | 0.04 | -0.17 | 0.05 | -0.11 | 0.05 | 3.77 | 3.92 | 4.14 | 0.02 | -0.04 | 0.05 | 1.389 | 1.419 | 159.69 | 28.1 |
| 11.2 | -0.20 | -0.13 | -0.37 | -0.01 | -0.06 | 0.04 | 3.72 | 3.91 | 4.00 | 0.00 | -0.08 | 0.01 | 1.351 | 1.435 | 162.87 | 28.8 |
| 11.3 | -0.32 | -0.31 | -0.44 | 0.00 | -0.03 | 0.05 | 3.64 | 3.76 | 3.80 | -0.05 | -0.11 | 0.01 | 1.302 | 1.433 | 164.10 | 29.2 |
| 11.4 | -0.39 | -0.36 | -0.51 | 0.02 | 0.03 | 0.05 | 3.51 | 3.61 | 3.74 | -0.07 | -0.11 | 0.00 | 1.270 | 1.425 | 164.67 | 29.3 |
| 11.5 | -0.46 | -0.38 | -0.66 | 0.07 | 0.08 | 0.06 | 3.43 | 3.55 | 3.58 | -0.07 | -0.08 | 0.02 | 1.236 | 1.424 | 165.97 | 29.6 |
| 11.6 | -0.55 | -0.52 | -0.68 | 0.10 | 0.10 | 0.04 | 3.31 | 3.53 | 3.39 | 0.00 | -0.03 | 0.03 | 1.199 | 1.421 | 167.12 | 30.1 |
| 11.7 | -0.61 | -0.65 | -0.68 | 0.04 | 0.09 | 0.04 | 3.14 | 3.35 | 3.27 | 0.05 | 0.01 | 0.04 | 1.155 | 1.407 | 166.86 | 30.3 |
| 11.8 | -0.51 | -0.65 | -0.69 | 0.00 | 0.04 | 0.02 | 3.00 | 3.19 | 3.20 | -0.01 | 0.02 | 0.03 | 1.135 | 1.380 | 165.02 | 29.7 |
| 11.9 | -0.50 | -0.67 | -0.77 | 0.05 | 0.03 | 0.04 | 3.06 | 3.15 | 3.11 | -0.02 | -0.01 | 0.02 | 1.125 | 1.381 | 166.60 | 30.0 |
| 12.0 | -0.64 | -0.77 | -0.80 | 0.04 | 0.06 | 0.03 | 3.02 | 3.06 | 2.97 | 0.03 | -0.02 | 0.05 | 1.088 | 1.385 | 168.48 | 30.7 |
| 12.1 | -0.70 | -0.82 | -0.79 | 0.00 | 0.09 | 0.02 | 2.89 | 2.92 | 2.87 | 0.03 | 0.00 | 0.04 | 1.054 | 1.372 | 168.24 | 30.9 |
| 12.2 | -0.75 | -0.85 | -0.80 | -0.01 | 0.09 | -0.01 | 2.77 | 2.81 | 2.79 | -0.02 | 0.04 | 0.03 | 1.025 | 1.361 | 168.30 | 31.1 |
| 12.3 | -0.75 | -0.90 | -0.82 | 0.06 | 0.08 | 0.01 | 2.65 | 2.68 | 2.70 | -0.02 | 0.06 | -0.02 | 0.994 | 1.346 | 167.77 | 31.3 |
| 12.4 | -0.74 | -0.88 | -0.85 | 0.05 | 0.06 | 0.06 | 2.56 | 2.53 | 2.64 | 0.05 | 0.09 | 0.00 | 0.970 | 1.328 | 166.91 | 31.3 |
| 12.5 | -0.75 | -0.85 | -0.89 | -0.01 | 0.03 | 0.06 | 2.50 | 2.42 | 2.53 | 0.04 | 0.10 | 0.05 | 0.945 | 1.312 | 166.22 | 31.4 |
| 13.0 | -0.78 | -0.77 | -0.89 | -0.02 | -0.02 | 0.01 | 2.08 | 2.06 | 2.02 | -0.01 | 0.02 | 0.01 | 0.834 | 1.230 | 162.05 | 31.6 |
| 13.5 | -0.67 | -0.72 | -0.72 | 0.00 | -0.02 | -0.01 | 1.74 | 1.73 | 1.73 | 0.00 | -0.02 | 0.01 | 0.763 | 1.135 | 155.32 | 30.6 |
| 14.0 | -0.57 | -0.59 | -0.62 | 0.00 | -0.03 | 0.01 | 1.54 | 1.52 | 1.51 | 0.00 | 0.02 | 0.00 | 0.721 | 1.055 | 149.67 | 29.2 |
| 14.5 | -0.53 | -0.54 | -0.53 | 0.00 | -0.02 | 0.00 | 1.34 | 1.32 | 1.31 | 0.01 | -0.03 | 0.00 | 0.668 | 0.991 | 145.59 | 29.0 |
| 15.0 | -0.40 | -0.42 | -0.44 | 0.01 | 0.01 | 0.00 | 1.19 | 1.17 | 1.16 | 0.02 | -0.03 | 0.02 | 0.643 | 0.912 | 138.70 | 27.2 |
| 15.5 | -0.30 | -0.33 | -0.33 | -0.02 | 0.00 | 0.00 | 1.07 | 1.05 | 1.02 | 0.00 | -0.01 | 0.01 | 0.622 | 0.841 | 132.20 | 25.5 |
| 16.0 | -0.23 | -0.22 | -0.24 | -0.01 | 0.00 | 0.00 | 0.93 | 0.94 | 0.94 | 0.00 | 0.02 | 0.00 | 0.605 | 0.773 | 125.39 | 23.8 |
| 16.5 | -0.16 | -0.19 | -0.15 | 0.00 | 0.01 | 0.00 | 0.86 | 0.84 | 0.85 | -0.01 | 0.00 | 0.00 | 0.591 | 0.718 | 120.07 | 22.4 |
| 17.0 | -0.08 | -0.11 | -0.11 | -0.01 | 0.00 | 0.01 | 0.76 | 0.77 | 0.78 | -0.01 | 0.01 | 0.00 | 0.581 | 0.662 | 114.09 | 20.9 |
| 17.5 | -0.03 | -0.06 | -0.06 | 0.00 | -0.01 | -0.01 | 0.74 | 0.73 | 0.75 | -0.02 | 0.00 | 0.01 | 0.589 | 0.629 | 111.54 | 19.3 |
| 18.0 | 0.00 | -0.01 | -0.01 | 0.01 | 0.00 | 0.00 | 0.70 | 0.69 | 0.70 | 0.00 | 0.01 | 0.01 | 0.590 | 0.592 | 107.98 | 18.0 |
| 18.5 | 0.05 | 0.03 | 0.05 | 0.00 | 0.00 | -0.01 | 0.69 | 0.66 | 0.67 | -0.01 | 0.00 | 0.00 | 0.600 | 0.562 | 105.39 | 16.6 |
| 19.0 | 0.06 | 0.06 | 0.07 | 0.00 | 0.00 | -0.01 | 0.66 | 0.63 | 0.63 | -0.01 | 0.01 | 0.01 | 0.595 | 0.538 | 103.56 | 16.0 |
| 19.5 | 0.06 | 0.05 | 0.04 | 0.00 | -0.01 | 0.01 | 0.62 | 0.61 | 0.60 | -0.01 | 0.00 | -0.01 | 0.574 | 0.530 | 104.71 | 16.8 |
| 20.0 | 0.06 | 0.06 | 0.07 | 0.01 | -0.01 | 0.00 | 0.54 | 0.53 | 0.52 | -0.01 | 0.00 | 0.00 | 0.546 | 0.484 | 98.19 | 16.8 |
| 20.5 | 0.10 | 0.10 | 0.09 | 0.01 | -0.01 | 0.01 | 0.49 | 0.47 | 0.47 | 0.00 | 0.00 | 0.00 | 0.539 | 0.442 | 91.79 | 15.9 |
| 21.0 | 0.11 | 0.13 | 0.13 | 0.00 | 0.00 | 0.00 | 0.44 | 0.42 | 0.43 | 0.00 | -0.01 | 0.00 | 0.533 | 0.403 | 85.68 | 15.1 |
| 21.5 | 0.14 | 0.15 | 0.16 | 0.00 | 0.00 | 0.01 | 0.39 | 0.38 | 0.40 | 0.00 | 0.00 | 0.00 | 0.533 | 0.366 | 79.68 | 14.2 |
| 22.0 | 0.18 | 0.19 | 0.18 | 0.00 | 0.00 | 0.00 | 0.35 | 0.34 | 0.36 | 0.00 | -0.01 | 0.00 | 0.539 | 0.325 | 72.47 | 12.9 |
| 22.5 | 0.20 | 0.21 | 0.20 | 0.00 | 0.00 | 0.00 | 0.32 | 0.32 | 0.32 | 0.00 | 0.01 | 0.00 | 0.541 | 0.295 | 67.34 | 12.1 |
| 23.0 | 0.23 | 0.24 | 0.24 | 0.00 | 0.00 | 0.00 | 0.29 | 0.30 | 0.29 | 0.00 | 0.00 | 0.00 | 0.552 | 0.265 | 61.88 | 10.9 |

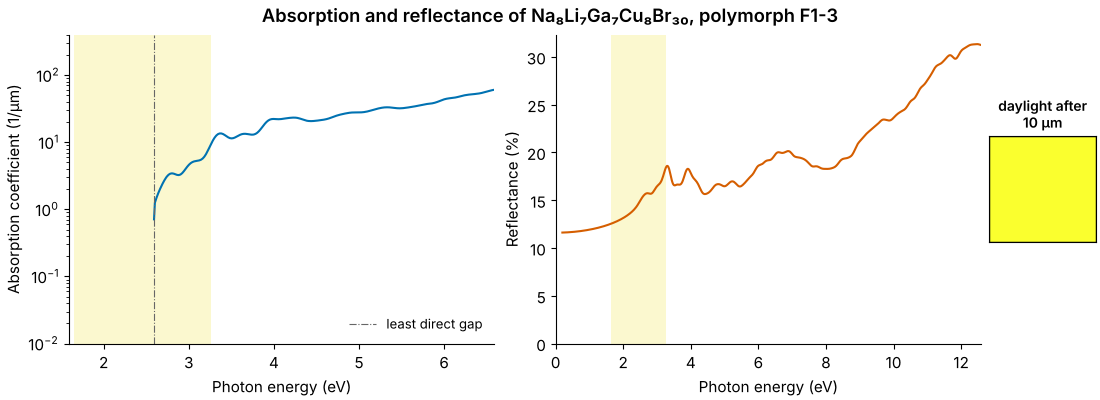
The absorption coefficient of the mean permittivity (left), and the reflectance face on as a mean over polarisations, smoothed by 0.05 eV (middle), moved up by 0.87 eV to HSE06's gap. Yellow marks the visible range. The square is the colour of daylight after 10 µm of the crystal, with no loss to reflection.

Daylight that has passed 10 µm of the crystal has the CIELAB coordinates L* 99, a* -27, b* 90, which is yellow. With no shift it has L* 0, a* 1, b* 0, which is black. Daylight and the eye are the CIE's standards, D65 and the observer of 1931.

These are the most prominent peaks of the mean ε₂ between bands below 13 eV, after smoothing by 0.1 eV. The shares are those of the transitions within 0.25 eV of each, by the shells on which they start and end.

| Energy (eV) | ε₂ | Largest shares |
| --- | --- | --- |
| 4.06 | 2.42 | Cu d → Br p 17%, Cu d → Ga p 13% and Cu d → Ga s 13% |
| 6.88 | 3.99 | Br p → Br p 14%, Br p → Ga p 14% and Cu d → Br p 8% |
| 9.52 | 4.35 | Br p → Br p 15% and Br p → Br d 13% |


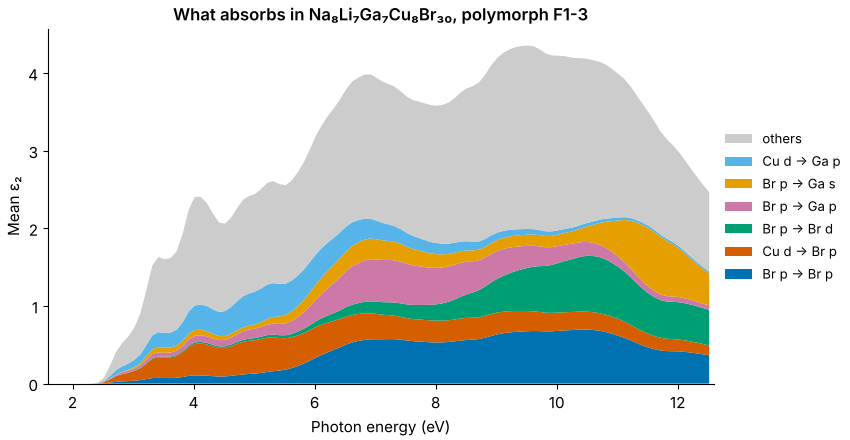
The mean ε₂, moved up by 0.87 eV to HSE06's gap, smoothed by 0.1 eV and split by the shells on which its transitions start and end. The shares are those at the coarser mesh's points, by the states' weights in the atoms' spheres.

#### Energy loss and films

A fast electron loses energy in proportion to −Im(1/ε), which peaks at a plasmon, where ε₁ passes through zero. A peak at which ε₁ stays far from zero comes from transitions between bands, and the main plasmon can lie above the range shown. Local fields, which are left out, move such peaks, and transitions above 30 eV count here only by their static part. The curve is highest near the end of its range, and isn't reliable there, since local fields can damp such a rise strongly and the calculated bands are running out.

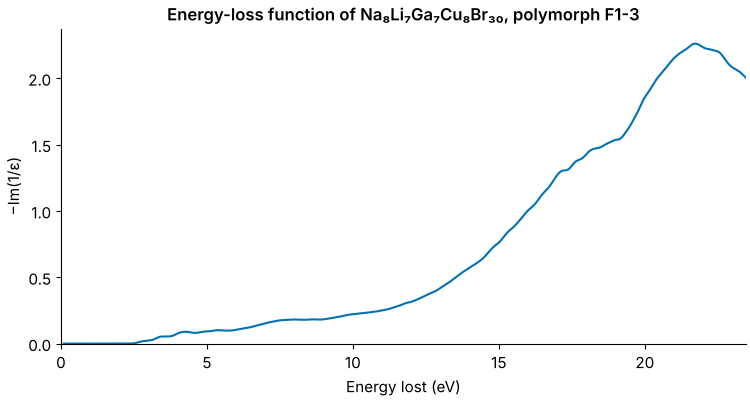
The loss function of the mean permittivity, as fast electrons would see it at small angles, moved up by 0.87 eV to HSE06's gap, smoothed by 0.1 eV.

| Peak (eV) | −Im(1/ε) | ε₁ there | ε₂ there |
| --- | --- | --- | --- |
| 21.72 | 2.26 | 0.16 | 0.37 |

A free-standing film of thickness d passes the share |(1 − r²) e^(iδ) / (1 − r² e^(2iδ))|² of the light, with r = (√ε − 1)/(√ε + 1) and δ = 2π √ε d/λ. The table gives it in %, for the mean permittivity.

| Wavelength (nm) | 50 nm | 200 nm | 1000 nm |
| --- | --- | --- | --- |
| 193 | 5.1 | 0.0 | 0.0 |
| 248 | 20.1 | 0.3 | 0.0 |
| 355 | 37.6 | 7.1 | 0.0 |
| 405 | 44.4 | 23.2 | 0.4 |
| 486 | 54.2 | 89.6 | 56.6 |
| 589 | 62.8 | 58.7 | 67.1 |
| 656 | 67.0 | 69.7 | 59.6 |
| 1064 | 83.1 | 79.3 | 91.9 |
| 1550 | 91.0 | 62.4 | 66.9 |
| 2500 | 96.3 | 69.6 | 66.5 |

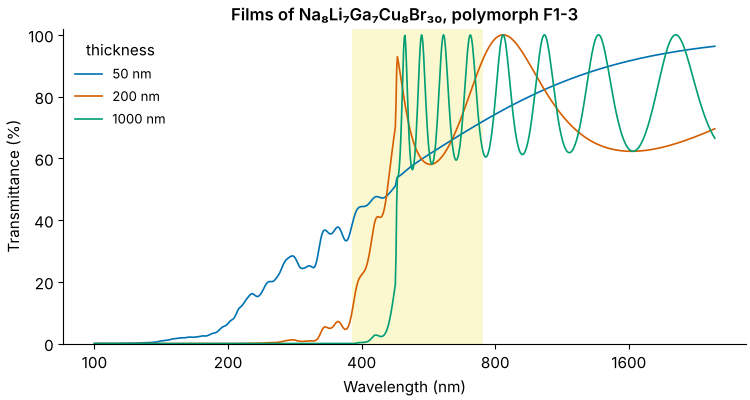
The transmittance of free-standing films of fine grains, with their interference fringes, moved up by 0.87 eV to HSE06's gap. Yellow marks the visible range.

#### Refractive index

Under the gap the principal indices are the roots of the tensor's eigenvalues, and the birefringence is the greatest less the least. The lattice's part, which lowers the index in the infrared, is left out.

| Wavelength (nm) | Least | Middle | Greatest | Mean | Birefringence |
| --- | --- | --- | --- | --- | --- |
| 589 | 2.118 | 2.136 | 2.205 | 2.153 | 0.087 |
| 656 | 2.093 | 2.109 | 2.167 | 2.123 | 0.074 |
| 1064 | 2.040 | 2.054 | 2.095 | 2.063 | 0.055 |
| 1550 | 2.025 | 2.039 | 2.076 | 2.047 | 0.051 |
| 2500 | 2.018 | 2.031 | 2.066 | 2.038 | 0.048 |
| 5000 | 2.014 | 2.027 | 2.062 | 2.035 | 0.048 |

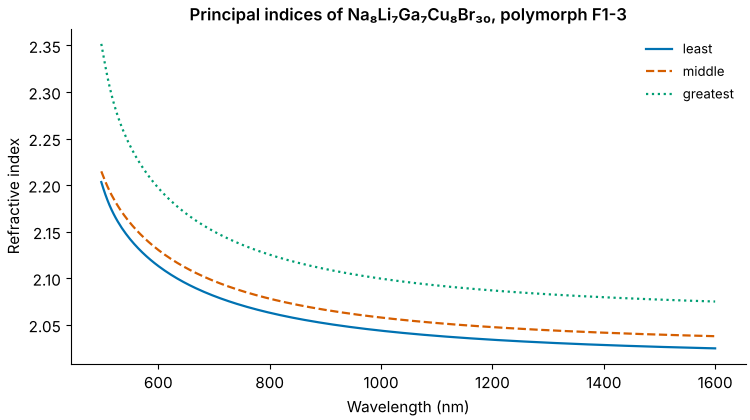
The three principal refractive indices where the crystal doesn't absorb by direct transitions, moved up by 0.87 eV to HSE06's gap. The lattice's part is left out.

Up to 1.94 eV the mean permittivity fits Sellmeier's form n² = 2.8170 + 1.3179 λ²/(λ² − 0.09477), with λ in µm, and misses by 3.1e-04 as a root mean square. From it come the group index, n − λ dn/dλ, and the dispersion of the group velocity, λ³/(2πc²) d²n/dλ². The lattice's part, which turns the dispersion negative in the infrared, is left out.

| Wavelength (nm) | Index | Group index | Dispersion (fs²/mm) |
| --- | --- | --- | --- |
| 656 | 2.123 | 2.348 | 1051 |
| 1064 | 2.063 | 2.127 | 400 |
| 1550 | 2.047 | 2.074 | 238 |
| 2500 | 2.038 | 2.049 | 137 |

#### Excitons

The gap is indirect, so this is the exciton between the two band edges, and not the one that light makes directly. The band structure's run gave the edges' curvatures along x, y and z, as inverse masses in units of the free electron's: 0.247, 0.304, 0.058 for holes and 0.089, 0.110, 0.310 for electrons. Their means are 0.203 and 0.170, so the reduced mass is μ = 1/(0.203 + 0.170) = 2.683. With the electronic permittivity ε = 4.13, the hydrogen model binds an exciton by 13.606 eV × μ/ε² = 2136 meV, at a radius of 0.529 Å × ε/μ = 0.8 Å. That radius is under 8 Å, the least at which the model is trusted here, so the number only says that the exciton is tightly bound.

#### As a solar absorber

A film of thickness d with a mirror behind it absorbs the share 1 − exp(−2αd) of each energy in the standard spectrum AM1.5G (ASTM G173, 1000 W/m²), which gives its short-circuit current J. Its dark current is taken as the emission of a perfect absorber with its gap of 2.5845 eV, without spin–orbit coupling, at 300 K: J₀ = 2πq (kT)³ (x² + 2x + 2) exp(−x)/(h³c²) = 1.07e-37 mA/cm², with q the electron's charge and x the gap over kT. So a weak edge lowers the current, and isn't allowed to raise the open-circuit voltage, V = kT ln(J/J₀ + 1)/q. The efficiency is the greatest power on the diode's curve, J × V × the fill factor, over the sunlight's. All the sunlight above the gap would give 5.2 mA/cm² and 11.0%, which is Shockley and Queisser's limit. Defects, reflection and transport are left out.

| Thickness (nm) | J (mA/cm²) | Share of the light above the gap (%) | V (V) | Fill factor | Efficiency (%) |
| --- | --- | --- | --- | --- | --- |
| 50 | 1.86 | 36 | 2.217 | 0.937 | 3.9 |
| 100 | 2.86 | 55 | 2.228 | 0.937 | 6.0 |
| 200 | 3.89 | 75 | 2.236 | 0.937 | 8.2 |
| 500 | 4.84 | 93 | 2.242 | 0.938 | 10.2 |
| 1000 | 5.08 | 97 | 2.243 | 0.938 | 10.7 |
| 2000 | 5.13 | 98 | 2.243 | 0.938 | 10.8 |
| 5000 | 5.13 | 98 | 2.243 | 0.938 | 10.8 |

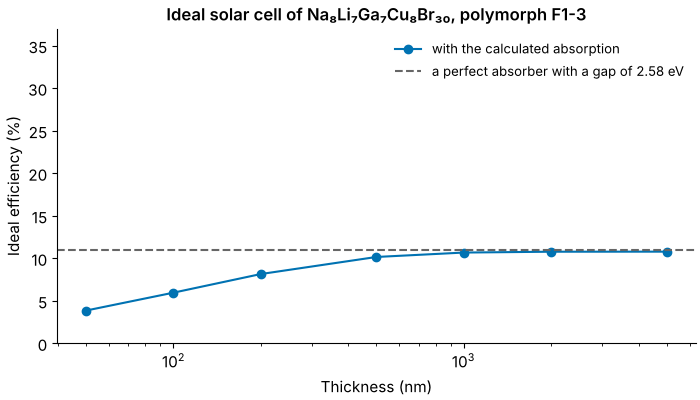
An ideal solar cell's efficiency against the film's thickness, with two passes of the light and a perfect absorber's dark current.

#### Error bars

Each value was found again from the coarser mesh's spectrum, and with the gap raised by its own error bar. Its error bar is the root of the sum of the two changes' squares. That covers the sampling of the Brillouin zone alone. The last column has each value with r²SCAN+rVV10's own gap, and so shows how much it hangs on the functional. Neither covers excitons, local fields or the lattice's motion.

|  | Finer mesh | Coarser mesh | Gap raised by its error bar | ± | With no shift |
| --- | --- | --- | --- | --- | --- |
| Mean electronic permittivity after the shift | 4.135 | 4.108 | 4.132 | 0.026 | 4.611 |
| Least principal permittivity | 4.054 | 4.001 | 4.051 | 0.052 | 4.498 |
| Greatest principal permittivity | 4.246 | 4.250 | 4.244 | 0.004 | 4.770 |
| Mean index at 589 nm | 2.1529 | 2.1433 | 2.1518 | 0.0097 | – |
| Birefringence at 589 nm without local fields | 0.0865 | 0.1047 | 0.0861 | 0.0182 | – |
| Energy at which absorption first reaches 1 per µm (eV) | 2.596 | 2.612 | 2.597 | 0.016 | 1.754 |
| Absorption 0.5 eV above the least direct gap (1/µm) | 5.27 | 5.31 | 5.28 | 0.04 | 3.72 |
| Absorption 1 eV above the least direct gap (1/µm) | 12.70 | 12.93 | 12.73 | 0.23 | 9.47 |
| Ideal solar efficiency of a 500 nm film (%) | 10.16 | 9.97 | 10.10 | 0.20 | 26.02 |
| Ideal solar efficiency of a 2 µm film (%) | 10.78 | 10.75 | 10.71 | 0.07 | 28.32 |
| Solar limit of a perfect absorber with the same gap (%) | 10.97 | 10.97 | 10.87 | 0.10 | 28.76 |
| Reflectance at 589 nm (%) | 13.37 | 13.23 | 13.35 | 0.14 | 17.06 |

The error bar of HSE06's gaps is the 0.0051 eV between its two meshes, and covers the mesh alone.

#### Limits

The shift rests on HSE06. Another hybrid can give another gap, which the error bars don't cover.

The exciton's radius is too small for the hydrogen model, so its binding is only a rough size.

Local fields differ between the axes, so they can change the birefringence by far more than its error bar here. A self-consistent response to a field includes them, and this spectrum doesn't.

Gaussians at a few k-points give the absorption just above the edge as separate bumps, and what they spill under the least direct gap is cut from ε₂ but kept in ε₁. So the onset and any thin film's efficiency are rough.



Further known sources of error: the limited number of empty bands.

## Carrier masses of Na8Li7Ga7Cu8Br30 (F1-3)

The bands are VASP's, in r²SCAN, with a Hubbard U where the polymorph has one.

The values are those of state F1-3, which stands for the polymorph.

### The bands

The cell, in Å, is the one relaxed in r²SCAN+rVV10, with 60 atoms. Tensors below are in its Cartesian frame, directions in square brackets are the nearest short multiples of its vectors, within 8°, and k-points are fractions of its reciprocal vectors.

```
   10.7490     0.0372    -0.0542
   -4.8253    11.5943    -0.0172
   -1.5190    -6.2049    11.8157
```

The density was found in r²SCAN without spin–orbit coupling, in VASP, with plane waves to 500 eV on a 3×3×3 mesh. rVV10, which serves the forces, is left out. The density didn't settle in the first tries, of 45 and 28 steps, which the time below includes. The energy was then minimised directly in 51 steps, and the iterations shown are a restart from those orbitals.

VASP printed these iterations, with the energy, its change and the residuals:

```
       N       E                     dE             d eps       ncg     rms          rms(c)
DAV:   1    -0.687654723339E+03   -0.68765E+03   -0.26103E-05  7260   0.455E-02    0.306E-02
DAV:   2    -0.687654725073E+03   -0.17331E-05   -0.87464E-06  6540   0.992E-03    0.308E-02
DAV:   3    -0.687654725125E+03   -0.52016E-07   -0.31672E-06  5730   0.649E-03    0.326E-02
DAV:   4    -0.687654725583E+03   -0.45892E-06   -0.25220E-06  5640   0.126E-02    0.370E-02
DAV:   5    -0.687654725749E+03   -0.16561E-06   -0.20763E-06  5430   0.425E-03
   1 F= -.68765473E+03 E0= -.68765473E+03  d E =-.385845E-46
```

Transport needs the bands' slopes within a few kT of each edge, which a uniform mesh smooths over where a valley is narrow. So the levels were found on a 6×4×4 mesh. No band bends sharply enough near an edge to need a finer spacing there. The mesh has 52 distinct k-points. 24 valence and 5 conduction bands come within 1.2 eV of the edges, and BoltzTraP2 fitted each by a Fourier series that reaches 105 Å in real space. The density, the levels and the fit took 11562 s on 60 CPUs (Intel Xeon).

These are the levels in eV that VASP returned at those k-points, beginning with the nearest to either edge. V1 is the highest valence level and C1 the lowest conduction level.

| k | V3 | V2 | V1 | C1 | C2 | C3 |
| --- | --- | --- | --- | --- | --- | --- |
| (0, 0.5, 0.5) | 1.3442 | 1.4190 | 1.6071 | 3.3144 | 3.9433 | 4.0967 |
| (0.5, 0, 0.5) | 1.3404 | 1.4115 | 1.5736 | 3.3103 | 3.8581 | 4.0641 |
| (0, 0.5, 0.25) | 1.3554 | 1.4199 | 1.6039 | 3.3318 | 3.9056 | 4.1327 |
| (0.167, 0.25, 0.5) | 1.3453 | 1.4118 | 1.5884 | 3.3127 | 3.8920 | 4.0824 |
| (0.333, 0.25, 0.25) | 1.3493 | 1.4126 | 1.5779 | 3.3128 | 3.9232 | 4.0887 |
| (0.333, 0, 0.5) | 1.3558 | 1.4110 | 1.5613 | 3.3143 | 3.8534 | 4.0854 |
| (0, 0.5, 0) | 1.3709 | 1.4214 | 1.5992 | 3.3611 | 3.8679 | 4.1669 |
| (0.5, 0.25, 0.25) | 1.3610 | 1.4187 | 1.5480 | 3.3156 | 3.9062 | 4.1370 |
| (0.333, 0.25, 0.5) | 1.3467 | 1.4181 | 1.5801 | 3.3181 | 3.8771 | 4.0847 |
| (0.167, 0.5, 0.25) | 1.3488 | 1.4210 | 1.5918 | 3.3200 | 3.9421 | 4.1216 |
| (0.167, 0.5, 0.5) | 1.3524 | 1.4253 | 1.5920 | 3.3284 | 3.8991 | 4.1473 |
| (0.167, 0, 0.5) | 1.3626 | 1.4372 | 1.5437 | 3.3259 | 3.8515 | 4.0964 |
| (0.167, 0.25, 0.25) | 1.3524 | 1.4192 | 1.5833 | 3.3260 | 3.9050 | 4.0936 |
| (0, 0.25, 0.5) | 1.3513 | 1.4303 | 1.5778 | 3.3270 | 3.8727 | 4.1247 |
| (0.5, 0.5, 0) | 1.3668 | 1.4427 | 1.5173 | 3.3272 | 3.9556 | 4.2119 |
| (0.333, 0, −0.25) | 1.3450 | 1.4093 | 1.5591 | 3.3276 | 3.8757 | 4.1056 |
| (0.333, 0.5, 0.25) | 1.3592 | 1.4353 | 1.5524 | 3.3281 | 3.9267 | 4.1789 |
| (0.167, 0.5, 0) | 1.3689 | 1.4206 | 1.5856 | 3.3526 | 3.8863 | 4.1742 |
| (0.167, 0.5, −0.25) | 1.3713 | 1.4238 | 1.5856 | 3.3577 | 3.8490 | 4.2052 |
| (0.5, 0, 0.25) | 1.3495 | 1.4110 | 1.5673 | 3.3290 | 3.8934 | 4.0833 |
| (0.167, 0.25, −0.25) | 1.3441 | 1.4145 | 1.5847 | 3.3431 | 3.8818 | 4.0971 |
| (0.5, 0.25, 0.5) | 1.3717 | 1.4298 | 1.5483 | 3.3318 | 3.8516 | 4.1431 |
| (0.333, −0.25, −0.25) | 1.3730 | 1.4344 | 1.5264 | 3.3323 | 3.8688 | 4.1875 |
| (0, 0, 0.5) | 1.3608 | 1.4549 | 1.5385 | 3.3335 | 3.8590 | 4.0754 |
| (0.333, −0.25, 0) | 1.3557 | 1.4478 | 1.5225 | 3.3343 | 3.9378 | 4.1900 |
| (0.333, 0.5, 0) | 1.3654 | 1.4298 | 1.5477 | 3.3357 | 3.9297 | 4.1956 |
| (0.167, 0.25, 0) | 1.3642 | 1.4180 | 1.5787 | 3.3653 | 3.8714 | 4.1278 |
| (0, 0.25, −0.25) | 1.3492 | 1.4264 | 1.5778 | 3.3383 | 3.8886 | 4.1360 |
| (0.167, 0, −0.25) | 1.3544 | 1.4277 | 1.5459 | 3.3367 | 3.8408 | 4.1616 |
| (0.5, 0.25, 0) | 1.3717 | 1.4225 | 1.5413 | 3.3373 | 3.9360 | 4.1654 |
| (0.333, 0, 0.25) | 1.3588 | 1.4227 | 1.5532 | 3.3375 | 3.8944 | 4.0974 |
| (0, 0.25, 0) | 1.3534 | 1.4285 | 1.5745 | 3.3614 | 3.8736 | 4.1434 |
| (0, 0.25, 0.25) | 1.3604 | 1.4339 | 1.5728 | 3.3491 | 3.8628 | 4.1280 |
| (0.333, 0.25, −0.25) | 1.3652 | 1.4164 | 1.5724 | 3.3541 | 3.8561 | 4.1326 |
| (0.333, −0.25, 0.5) | 1.3827 | 1.4466 | 1.5266 | 3.3441 | 3.8453 | 4.1706 |
| (0.167, −0.25, 0.5) | 1.3643 | 1.4497 | 1.5499 | 3.3447 | 3.8526 | 4.1539 |
| (0.333, 0.25, 0) | 1.3742 | 1.4100 | 1.5693 | 3.3526 | 3.8935 | 4.1480 |
| (0.167, −0.25, 0.25) | 1.3518 | 1.4489 | 1.5507 | 3.3453 | 3.8900 | 4.1787 |
| (0.5, 0.5, 0.25) | 1.3784 | 1.4449 | 1.5208 | 3.3456 | 3.8869 | 4.2336 |
| (0.167, −0.25, 0) | 1.3463 | 1.4415 | 1.5508 | 3.3458 | 3.8992 | 4.1835 |
| (0.167, 0, 0.25) | 1.3560 | 1.4458 | 1.5381 | 3.3494 | 3.8730 | 4.1115 |
| (0, 0, 0.25) | 1.3565 | 1.4487 | 1.5401 | 3.3502 | 3.8372 | 4.1533 |
| (0.333, −0.25, 0.25) | 1.3657 | 1.4579 | 1.5221 | 3.3519 | 3.8855 | 4.2052 |
| (0.333, 0.5, 0.5) | 1.3717 | 1.4406 | 1.5527 | 3.3520 | 3.8464 | 4.2366 |
| (0.167, −0.25, −0.25) | 1.3691 | 1.4403 | 1.5485 | 3.3524 | 3.8440 | 4.1755 |
| (0.5, 0, 0) | 1.3673 | 1.4054 | 1.5602 | 3.3531 | 3.9059 | 4.1319 |
| (0.333, 0, 0) | 1.3603 | 1.4165 | 1.5510 | 3.3542 | 3.9029 | 4.1333 |
| (0.167, 0, 0) | 1.3471 | 1.4377 | 1.5421 | 3.3555 | 3.8776 | 4.1634 |
| (0, 0, 0) | 1.3453 | 1.4468 | 1.5428 | 3.3558 | 3.8594 | 4.1826 |
| (0.5, 0.25, −0.25) | 1.3769 | 1.4326 | 1.5413 | 3.3559 | 3.8611 | 4.1997 |
| (0.5, 0.5, 0.5) | 1.3854 | 1.4478 | 1.5265 | 3.3616 | 3.8295 | 4.2688 |
| (0.333, 0.5, −0.25) | 1.3821 | 1.4335 | 1.5460 | 3.3628 | 3.8447 | 4.2497 |

BoltzTraP2 returned 1.6070 eV for the valence band's top and 3.3074 eV for the conduction band's bottom. Their difference is a gap of 1.700 eV, against 1.714 eV in the run that relaxed the cell, which had rVV10 and other settings. A semilocal gap is too narrow, and a hybrid functional widens it by mixing in exact exchange. In separate runs in our DFT code, the dielectric-dependent hybrid of r²SCAN made this state's gap 1.559 eV wider than r²SCAN did, so for transport the two sides were moved that much further apart. That matters only for carriers that heat excites across it, and leaves the masses as they are.

A series can swing between its points, so 36 further k-points beside the edges were calculated and kept out of the fit:

| k | V1 calculated | V1 fitted | C1 calculated | C1 fitted |
| --- | --- | --- | --- | --- |
| (−0.012, −0.493, −0.018) | 1.5991 | 1.5992 | 3.3607 | 3.3607 |
| (0.045, 0.461, −0.013) | 1.5981 | 1.5982 | 3.3615 | 3.3614 |
| (−0.031, 0.476, 0.048) | 1.5979 | 1.5980 | 3.3612 | 3.3610 |
| (0.106, 0.398, 0.088) | 1.5948 | 1.5950 | 3.3502 | 3.3508 |
| (−0.012, −0.493, 0.232) | 1.6033 | 1.6032 | 3.3359 | 3.3359 |
| (0.045, 0.461, 0.237) | 1.6031 | 1.6031 | 3.3289 | 3.3292 |
| (−0.031, 0.476, 0.298) | 1.6029 | 1.6029 | 3.3309 | 3.3311 |
| (0.106, 0.398, 0.338) | 1.6015 | 1.6015 | 3.3131 | 3.3135 |
| (−0.012, −0.493, 0.482) | 1.6070 | 1.6070 | 3.3147 | 3.3146 |
| (0.045, 0.461, 0.487) | 1.6063 | 1.6063 | 3.3142 | 3.3142 |
| (−0.031, 0.476, −0.452) | 1.6059 | 1.6059 | 3.3153 | 3.3153 |
| (0.106, 0.398, −0.412) | 1.6015 | 1.6016 | 3.3218 | 3.3222 |
| (0.155, 0.257, 0.482) | 1.5891 | 1.5891 | 3.3120 | 3.3121 |
| (0.212, 0.211, 0.487) | 1.5842 | 1.5841 | 3.3113 | 3.3111 |
| (0.136, 0.226, −0.452) | 1.5837 | 1.5839 | 3.3175 | 3.3172 |
| (0.273, 0.148, −0.412) | 1.5777 | 1.5776 | 3.3187 | 3.3181 |
| (0.155, −0.493, 0.232) | 1.5928 | 1.5928 | 3.3216 | 3.3218 |
| (0.212, 0.461, 0.237) | 1.5871 | 1.5872 | 3.3181 | 3.3183 |
| (0.136, 0.476, 0.298) | 1.5986 | 1.5986 | 3.3162 | 3.3162 |
| (0.273, 0.398, 0.338) | 1.5818 | 1.5824 | 3.3149 | 3.3150 |
| (0.155, −0.493, 0.482) | 1.5936 | 1.5936 | 3.3260 | 3.3259 |
| (0.212, 0.461, 0.487) | 1.5875 | 1.5878 | 3.3287 | 3.3288 |
| (0.136, 0.476, −0.452) | 1.5982 | 1.5982 | 3.3261 | 3.3264 |
| (0.273, 0.398, −0.412) | 1.5787 | 1.5792 | 3.3424 | 3.3431 |
| (0.321, 0.007, 0.482) | 1.5608 | 1.5608 | 3.3147 | 3.3148 |
| (0.378, −0.039, 0.487) | 1.5605 | 1.5603 | 3.3152 | 3.3154 |
| (0.302, −0.024, −0.452) | 1.5538 | 1.5537 | 3.3173 | 3.3173 |
| (0.439, −0.102, −0.412) | 1.5604 | 1.5603 | 3.3134 | 3.3134 |
| (0.321, 0.257, 0.232) | 1.5786 | 1.5786 | 3.3147 | 3.3148 |
| (0.378, 0.211, 0.237) | 1.5731 | 1.5731 | 3.3146 | 3.3146 |
| (0.302, 0.226, 0.298) | 1.5815 | 1.5814 | 3.3106 | 3.3105 |
| (0.439, 0.148, 0.338) | 1.5715 | 1.5715 | 3.3101 | 3.3099 |
| (0.488, 0.007, 0.482) | 1.5735 | 1.5736 | 3.3103 | 3.3103 |
| (−0.455, −0.039, 0.487) | 1.5739 | 1.5739 | 3.3107 | 3.3106 |
| (0.469, −0.024, −0.452) | 1.5718 | 1.5719 | 3.3108 | 3.3107 |
| (−0.394, −0.102, −0.412) | 1.5757 | 1.5756 | 3.3092 | 3.3090 |

Over all the bands, weighted by how near each level is to its edge, the root mean square miss is 0.5 meV. The series overshoots the calculated edges by 3 meV at most.

### Valleys and band edges

A valley is a minimum of a band's distance from the gap. Minima with a barrier of under 15 meV between them count as one valley, which is placed at a point of symmetry if it holds one, and its depth is that of its lowest point. These lie within 0.3 eV of their edge. Copies are those that symmetry makes, less any that are joined in that way, and more copies or bands hold more carriers at the same energy.

| Carriers | k | Depth (eV) | Copies | Bands |
| --- | --- | --- | --- | --- |
| holes | (0, 0.5, 0.5) | 0.000 | 1 | 1 |
| holes | (0, 0, 0.5) | 0.148 | 1 | 1 |
| holes | (0.5, 0.5, 0.5) | 0.220 | 1 | 1 |
| holes | (0, 0.5, 0.5) | 0.291 | 1 | 1 |
| electrons | (0.5, 0, 0.5) | 0.000 | 1 | 1 |

The highest valence band is 0.09 eV wide among the calculated points, and the lowest conduction band 0.06 eV.

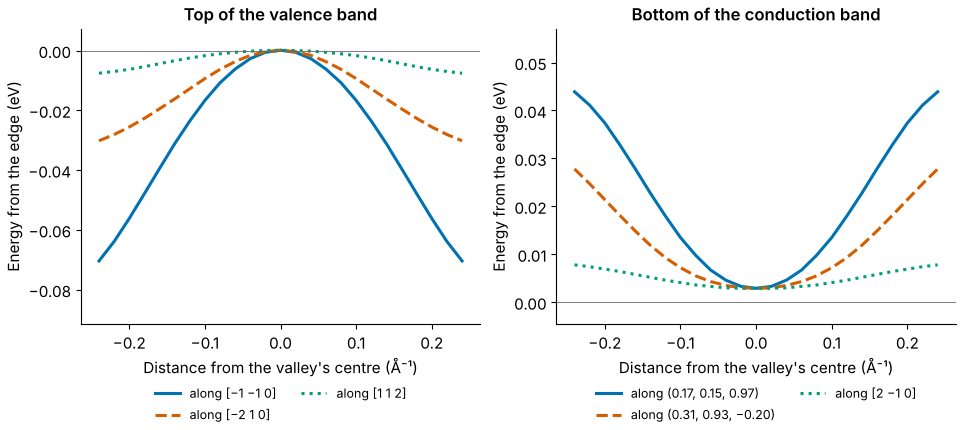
The interpolated bands of Na8Li7Ga7Cu8Br30 (F1-3) near each edge, in r²SCAN, along the three principal axes of that side's conductivity. Thick lines are the band at the edge, and thin ones any of the next three that come into view. The two panels have their own scales.

The band at the holes' edge, in eV from that edge, through k = (0, 0.5, 0.5):

| Distance (Å⁻¹) | Along [−1 −1 0] | Along [−2 1 0] | Along [1 1 2] |
| --- | --- | --- | --- |
| −0.24 | −0.0704 | −0.0302 | −0.0076 |
| −0.22 | −0.0639 | −0.0281 | −0.0070 |
| −0.20 | −0.0562 | −0.0256 | −0.0063 |
| −0.18 | −0.0479 | −0.0227 | −0.0054 |
| −0.16 | −0.0395 | −0.0195 | −0.0044 |
| −0.14 | −0.0312 | −0.0162 | −0.0034 |
| −0.12 | −0.0236 | −0.0128 | −0.0025 |
| −0.10 | −0.0167 | −0.0094 | −0.0017 |
| −0.08 | −0.0108 | −0.0063 | −0.0011 |
| −0.06 | −0.0062 | −0.0037 | −0.0006 |
| −0.04 | −0.0027 | −0.0016 | −0.0002 |
| −0.02 | −0.0006 | −0.0004 | 0.0000 |
| 0.00 | 0.0001 | 0.0001 | 0.0001 |
| 0.02 | −0.0006 | −0.0004 | 0.0000 |
| 0.04 | −0.0027 | −0.0016 | −0.0002 |
| 0.06 | −0.0062 | −0.0037 | −0.0006 |
| 0.08 | −0.0108 | −0.0063 | −0.0011 |
| 0.10 | −0.0167 | −0.0094 | −0.0017 |
| 0.12 | −0.0236 | −0.0128 | −0.0025 |
| 0.14 | −0.0312 | −0.0162 | −0.0034 |
| 0.16 | −0.0395 | −0.0195 | −0.0044 |
| 0.18 | −0.0479 | −0.0227 | −0.0054 |
| 0.20 | −0.0562 | −0.0256 | −0.0063 |
| 0.22 | −0.0639 | −0.0281 | −0.0070 |
| 0.24 | −0.0704 | −0.0302 | −0.0076 |

Its rise is its mean move away from the gap at ±0.04 Å⁻¹, and a parabola has m/mₑ = 3.81 eV Å² × k² over that rise. These masses are the fitted series' at this one point, and the next section's average over all the warm carriers. A rise that is smaller than the fit's miss of 0.5 meV gives only a rough one.

| Along | Rise (meV) | Mass (mₑ) |
| --- | --- | --- |
| [−1 −1 0] | 2.80 | 2.2 |
| [−2 1 0] | 1.70 | 3.6 |
| [1 1 2] | 0.30 | 20 |

The band at the electrons' edge, in eV from that edge, through k = (0.5, 0, 0.5):

| Distance (Å⁻¹) | Along (0.17, 0.15, 0.97) | Along (0.31, 0.93, −0.20) | Along [2 −1 0] |
| --- | --- | --- | --- |
| −0.24 | 0.0439 | 0.0278 | 0.0078 |
| −0.22 | 0.0411 | 0.0247 | 0.0074 |
| −0.20 | 0.0374 | 0.0214 | 0.0069 |
| −0.18 | 0.0328 | 0.0181 | 0.0064 |
| −0.16 | 0.0279 | 0.0149 | 0.0058 |
| −0.14 | 0.0228 | 0.0119 | 0.0052 |
| −0.12 | 0.0180 | 0.0093 | 0.0046 |
| −0.10 | 0.0135 | 0.0072 | 0.0041 |
| −0.08 | 0.0098 | 0.0055 | 0.0036 |
| −0.06 | 0.0067 | 0.0043 | 0.0033 |
| −0.04 | 0.0046 | 0.0035 | 0.0030 |
| −0.02 | 0.0033 | 0.0030 | 0.0029 |
| 0.00 | 0.0029 | 0.0029 | 0.0029 |
| 0.02 | 0.0033 | 0.0030 | 0.0029 |
| 0.04 | 0.0046 | 0.0035 | 0.0030 |
| 0.06 | 0.0067 | 0.0043 | 0.0033 |
| 0.08 | 0.0098 | 0.0055 | 0.0036 |
| 0.10 | 0.0135 | 0.0072 | 0.0041 |
| 0.12 | 0.0180 | 0.0093 | 0.0046 |
| 0.14 | 0.0228 | 0.0119 | 0.0052 |
| 0.16 | 0.0279 | 0.0149 | 0.0058 |
| 0.18 | 0.0328 | 0.0181 | 0.0064 |
| 0.20 | 0.0374 | 0.0214 | 0.0069 |
| 0.22 | 0.0411 | 0.0247 | 0.0074 |
| 0.24 | 0.0439 | 0.0278 | 0.0078 |

Its rises and masses are found in the same way.

| Along | Rise (meV) | Mass (mₑ) |
| --- | --- | --- |
| (0.17, 0.15, 0.97) | 1.70 | 3.6 |
| (0.31, 0.93, −0.20) | 0.60 | 10 |
| [2 −1 0] | 0.10 | flat |

### Effective masses

The mass that counts for conduction averages over every valley and band that the carriers occupy. With one time τ between collisions, σ = ne²τ/m, so the calculated σ/τ and n give the tensor 1/m without any knowledge of τ.

For holes at 300 K, BoltzTraP2 returned these densities and conductivities, with σ/τ in 10¹⁶ S/(m s):

| Fermi level into the band (eV) | Holes per cm³ | xx | xy | xz | yy | yz | zz |
| --- | --- | --- | --- | --- | --- | --- | --- |
| −0.260 | 1.31×10¹⁶ | 0.0045 | 0.0028 | 0.0000 | 0.0084 | 0.0000 | 0.0003 |
| −0.240 | 2.83×10¹⁶ | 0.0097 | 0.0062 | 0.0000 | 0.0181 | −0.0001 | 0.0006 |
| −0.220 | 6.14×10¹⁶ | 0.0209 | 0.0134 | 0.0000 | 0.0393 | −0.0002 | 0.0013 |
| −0.200 | 1.33×10¹⁷ | 0.0454 | 0.0289 | 0.0001 | 0.0852 | −0.0004 | 0.0028 |
| −0.180 | 2.88×10¹⁷ | 0.0984 | 0.0627 | 0.0002 | 0.1845 | −0.0009 | 0.0061 |
| −0.160 | 6.25×10¹⁷ | 0.2131 | 0.1359 | 0.0005 | 0.3997 | −0.0019 | 0.0131 |
| −0.140 | 1.35×10¹⁸ | 0.4612 | 0.2942 | 0.0010 | 0.8652 | −0.0041 | 0.0284 |
| −0.120 | 2.93×10¹⁸ | 0.9965 | 0.6362 | 0.0022 | 1.8696 | −0.0088 | 0.0613 |
| −0.100 | 6.32×10¹⁸ | 2.1450 | 1.3720 | 0.0047 | 4.0255 | −0.0191 | 0.1319 |
| −0.080 | 1.36×10¹⁹ | 4.5806 | 2.9419 | 0.0095 | 8.6012 | −0.0410 | 0.2809 |
| −0.060 | 2.88×10¹⁹ | 9.6207 | 6.2314 | 0.0180 | 18.0849 | −0.0870 | 0.5869 |
| −0.040 | 6.00×10¹⁹ | 19.5419 | 12.8733 | 0.0288 | 36.8124 | −0.1804 | 1.1798 |

Between those rows, the 1.0×10¹⁷ holes per cm³ of a net doping of 10¹⁷ have this σ/τ, in the same unit:

```
    0.034107     0.021740     0.000077
    0.021740     0.063979    -0.000302
    0.000077    -0.000302     0.002102
```

Dividing by ne²/mₑ = 0.2818, also in that unit, gives 1/m in 1/mₑ:

```
    0.12103     0.07715     0.00027
    0.07715     0.22704    -0.00107
    0.00027    -0.00107     0.00746
```

Its principal masses are 3.7 along [1 1 0], 12 along [2 −1 0] and over 30 along [1 1 2]. The conductivity mass of grains side by side is their harmonic mean, 8.44 mₑ. The Fermi level lies 0.207 eV from the edge, inside the gap, where one parabolic band of free electrons would hold 8.23×10¹⁵ per cm³. The density-of-states mass is therefore (1.00×10¹⁷/8.23×10¹⁵)^(2/3) = 5.28 mₑ.

With four different tenths of the k-points left out of the fit, though never the two at the edges, the conductivity mass is 8.421, 8.505, 8.379 and 8.500. Its largest change, 0.067 mₑ, is taken as the error from the sampling.

For electrons at 300 K, BoltzTraP2 returned these densities and conductivities, with σ/τ in 10¹⁶ S/(m s):

| Fermi level into the band (eV) | Electrons per cm³ | xx | xy | xz | yy | yz | zz |
| --- | --- | --- | --- | --- | --- | --- | --- |
| −0.270 | 1.34×10¹⁶ | 0.0012 | 0.0004 | 0.0006 | 0.0019 | 0.0005 | 0.0050 |
| −0.250 | 2.90×10¹⁶ | 0.0027 | 0.0008 | 0.0014 | 0.0041 | 0.0010 | 0.0109 |
| −0.230 | 6.30×10¹⁶ | 0.0058 | 0.0017 | 0.0030 | 0.0089 | 0.0022 | 0.0236 |
| −0.210 | 1.36×10¹⁷ | 0.0126 | 0.0037 | 0.0066 | 0.0192 | 0.0047 | 0.0512 |
| −0.190 | 2.96×10¹⁷ | 0.0274 | 0.0080 | 0.0143 | 0.0417 | 0.0101 | 0.1109 |
| −0.170 | 6.41×10¹⁷ | 0.0593 | 0.0174 | 0.0309 | 0.0903 | 0.0220 | 0.2402 |
| −0.150 | 1.39×10¹⁸ | 0.1283 | 0.0375 | 0.0669 | 0.1955 | 0.0476 | 0.5200 |
| −0.130 | 3.00×10¹⁸ | 0.2774 | 0.0811 | 0.1448 | 0.4224 | 0.1028 | 1.1239 |
| −0.110 | 6.49×10¹⁸ | 0.5978 | 0.1743 | 0.3122 | 0.9096 | 0.2215 | 2.4215 |
| −0.090 | 1.40×10¹⁹ | 1.2791 | 0.3713 | 0.6696 | 1.9437 | 0.4733 | 5.1805 |
| −0.070 | 2.98×10¹⁹ | 2.6971 | 0.7755 | 1.4186 | 4.0866 | 0.9953 | 10.9199 |
| −0.050 | 6.24×10¹⁹ | 5.5175 | 1.5548 | 2.9301 | 8.3101 | 2.0249 | 22.3237 |

Between those rows, the 1.0×10¹⁷ electrons per cm³ of a net doping of 10¹⁷ have this σ/τ, in the same unit:

```
    0.009256     0.002710     0.004825
    0.002710     0.014101     0.003433
    0.004825     0.003433     0.037499
```

Dividing by ne²/mₑ = 0.2818, also in that unit, gives 1/m in 1/mₑ:

```
    0.03285     0.00962     0.01712
    0.00962     0.05004     0.01218
    0.01712     0.01218     0.13307
```

Its principal masses are 7.2 along (0.17, 0.15, 0.97), 20 along (0.31, 0.93, −0.20) and over 30 along [2 −1 0]. The conductivity mass of grains side by side is their harmonic mean, 13.9 mₑ. The Fermi level lies 0.218 eV from the edge, inside the gap, where one parabolic band of free electrons would hold 5.45×10¹⁵ per cm³. The density-of-states mass is therefore (1.00×10¹⁷/5.45×10¹⁵)^(2/3) = 6.95 mₑ.

With four different tenths of the k-points left out of the fit, though never the two at the edges, the conductivity mass is 14.01, 13.90, 14.17 and 13.90. Its largest change, 0.28 mₑ, is taken as the error from the sampling. BoltzTraP2's four fits and sums, for both carriers, took 15 s on 4 CPUs (Intel Xeon).

Hotter carriers reach further from the edge, where a band is no longer a parabola and other valleys begin:

| Carriers | T (K) | Lightest | Middle | Heaviest | Conductivity mass | Density-of-states mass |
| --- | --- | --- | --- | --- | --- | --- |
| holes | 300 | 3.74 | 12.4 | over 30 | 8.44 | 5.28 |
| holes | 600 | 6.92 | 27.7 | over 30 | 16.2 | 4.37 |
| holes | 900 | 11.2 | over 30 | over 30 | 25.9 | 3.87 |
| electrons | 300 | 7.24 | 19.8 | over 30 | 13.9 | 6.95 |
| electrons | 600 | 14.0 | over 30 | over 30 | 27.1 | 4.85 |
| electrons | 900 | 20.8 | over 30 | over 30 | over 30 | 3.66 |

### The undoped crystal

A band holds carriers as N = 2(m kT/2πħ²)^(3/2) levels at its edge would, with m the density-of-states mass above. Heat then excites nᵢ = √(N_c N_v) exp(−E_g/2kT) of each kind. The gap is 1.700 + 1.559 = 3.259 eV, with the correction from the dielectric-dependent hybrid of r²SCAN, and is kept at its value for atoms at rest. Hybrids differ in how much exact exchange they mix in, and so in the gap. In the calculation of this polymorph's optics, HSE06 widens it by 2.584 − 1.715 = 0.869 eV. That would multiply nᵢ at 300 K by exp((1.559 − 0.869) eV/2kT), which is about 6.2×10⁵, and shows how uncertain nᵢ is.

| T (K) | N_c (per cm³) | N_v (per cm³) | E_g/2kT | nᵢ (per cm³) | Fermi level above the valence top (eV) |
| --- | --- | --- | --- | --- | --- |
| 300 | 4.60×10²⁰ | 3.05×10²⁰ | 63.04 | 1.57×10⁻⁷ | 1.624 |
| 600 | 7.59×10²⁰ | 6.48×10²⁰ | 31.52 | 1.44×10⁷ | 1.626 |
| 900 | 9.14×10²⁰ | 9.92×10²⁰ | 21.01 | 7.13×10¹¹ | 1.633 |

### Limits

A mass's error bar is its largest change when a tenth of the k-points is left out of the fit. That covers the sampling alone, and not the functional or the model. Spin–orbit coupling is left out of F1-3, though heavy elements make up much of a band edge in the run that relaxed the cell, so that side's mass is uncertain. No Boltzmann mobility is given for holes. The holes' conductivity mass is over 3 electron masses, so they would go only about an atomic spacing between collisions, and band transport doesn't describe them. No Boltzmann mobility is given for electrons. The electrons' conductivity mass is over 3 electron masses, so they would go only about an atomic spacing between collisions, and band transport doesn't describe them. Whether the crystal can be doped is a question for its defects.
